# Simulated properties of Si3Sn2Se9O, polymorph F1-12

The nominal charges in Si3Sn2Se9O are Si +4, Sn +4, Se -2 and O -2. A structure search gave the polymorphs and their orderings their names. “The learned potential” is the interatomic potential of that search. Our DFT code, like VASP, is a plane-wave DFT code. These logs supplement a report on the compound, whose other calculations supply the inputs that aren't derived here.

F1-12, an ordered state, as relaxed in r²SCAN+rVV10 with no U, in fractional coordinates:
P1; a 4.794, b 15.581, c 18.281, α 114.2, β 91.5, γ 98.3
Si 0.334 0.165 0.060
Si 0.751 0.007 0.667
Si 0.791 0.218 0.419
Si 0.435 0.374 0.473
Si 0.765 0.033 0.014
Si 0.852 0.216 0.741
Si 0.441 0.405 0.804
Si 0.041 0.587 0.195
Si 0.142 0.795 0.259
Sn 0.728 0.996 0.330
Sn 0.444 0.387 0.133
Sn 0.041 0.566 0.516
Sn 0.150 0.804 0.593
Sn 0.041 0.605 0.868
Sn 0.170 0.844 0.948
Se 0.959 0.135 0.299
Se 0.204 0.264 0.181
Se 0.789 0.502 0.254
Se 0.245 0.440 0.398
Se 0.347 0.697 0.300
Se 0.849 0.679 0.466
Se 0.972 0.888 0.375
Se 0.473 0.917 0.550
Se 0.517 0.108 0.451
Se 0.032 0.113 0.632
Se 0.128 0.295 0.527
Se 0.634 0.307 0.693
Se 0.695 0.488 0.585
Se 0.271 0.496 0.748
Se 0.369 0.691 0.637
Se 0.850 0.722 0.824
Se 0.933 0.913 0.717
Se 0.518 0.940 0.892
Se 0.580 0.112 0.779
Se 0.158 0.312 0.852
Se 0.573 0.259 0.005
Se 0.706 0.504 0.922
Se 0.195 0.486 0.080
Se 0.362 0.725 0.992
Se 0.842 0.685 0.152
Se 0.920 0.943 0.072
Se 0.396 0.886 0.205
O 0.549 0.098 0.070
O 0.618 0.298 0.412
O 0.046 0.098 0.003
Si has 4 Se/O at 1.63–2.30 Å; Sn has 4 Se at 2.53–2.60 Å.
By those neighbours, the Si polyhedra share corners and edges with one another and form isolated groups and chains; the Sn polyhedra share edges with one another and form isolated groups. All the bonds between cations and anions together form sheets.

A calculation below may use another cell or other axes, or relax the structure again.

## Charges and bonding of Si3Sn2Se9O in polymorph F1-12

It is one ordered structure, in space group P1.

Bader's analysis divides space at the surfaces across which the electron density has no gradient, so that each nucleus has a basin. The basins were found in the density of all electrons, rebuilt from the projector-augmented waves, with the weights of Yu and Trinkle in critic2. The smooth valence density was then added up in them, since a grid can't resolve the cusps at the nuclei.

The cell has 45 atoms, and these vectors in Å, which fix the axes x, y and z and all fractional coordinates: a₁ = (4.7936, -0.0006, -0.0018); a₂ = (-2.2558, 15.4167, -0.0521); a₃ = (-0.4767, -7.5854, 16.6258). The density is that of r²SCAN+rVV10 in VASP at 600 eV, on a 4×2×1 mesh of k-points, and is tabulated on a grid of 72×240×270 points.

```
       N       E                     dE             d eps       ncg     rms          rms(c)
DAV:   1    -0.654017426703E+03   -0.65402E+03   -0.76844E+00  4448   0.152E+01    0.500E+00
DAV:   2    -0.653923063317E+03    0.94363E-01   -0.66869E-01  4496   0.650E+00    0.359E+00
DAV:   3    -0.653955189842E+03   -0.32127E-01   -0.56116E-01  4512   0.312E+00    0.752E-01
DAV:   4    -0.653933451232E+03    0.21739E-01   -0.13635E-01  4376   0.238E+00    0.560E-01
DAV:   5    -0.653932841935E+03    0.60930E-03   -0.32285E-02  4432   0.957E-01    0.216E-01
DAV:   6    -0.653932994748E+03   -0.15281E-03   -0.46677E-03  4424   0.375E-01    0.126E-01
DAV:   7    -0.653932699314E+03    0.29543E-03   -0.12062E-03  4016   0.193E-01    0.880E-02
DAV:   8    -0.653932804389E+03   -0.10507E-03   -0.27484E-04  3408   0.108E-01    0.308E-02
DAV:   9    -0.653932647982E+03    0.15641E-03   -0.10640E-04  3000   0.544E-02    0.221E-02
DAV:  10    -0.653932696367E+03   -0.48386E-04   -0.11625E-05  2016   0.614E-02    0.788E-03
DAV:  11    -0.653932683583E+03    0.12784E-04   -0.30586E-05  2496   0.407E-02
   1 F= -.65393268E+03 E0= -.65393268E+03  d E =-.101714E-14
```

This is critic2's table, with the atoms in order of atomic number. Volumes are in bohr³, each of 0.14818 Å³. The last column has the valence electrons in each basin, and the columns cp, ncp and mult, which label the sites, aren't used. Nor are Pop and Lap, the sums of the whole density and its Laplacian, which the cusps spoil.

```
* Integrated atomic properties
# Integrable properties 1 to 4
# Id   cp   ncp   Name  Z   mult     Volume            Pop             Lap          electrons
  1    1    1      O    8   --   1.24329618E+02  9.63736134E+00  1.97337135E-01  7.64414121E+00
  2    2    2      O    8   --   1.22216207E+02  9.62514248E+00  1.64196949E+00  7.63949050E+00
  3    3    3      O    8   --   1.25102725E+02  9.63675394E+00 -7.36290164E-01  7.63837728E+00
  4    4    4      Si   14  --   3.63482708E+01  1.12976057E+01 -2.17963703E-01  1.24742444E+00
  5    5    5      Si   14  --   6.02127632E+01  1.19764951E+01  9.11743564E-02  1.91719308E+00
  6    6    6      Si   14  --   4.68765112E+01  1.19179478E+01 -4.93390480E-01  1.56852403E+00
  7    7    7      Si   14  --   4.58161435E+01  1.14553338E+01 -7.24388809E-01  1.54737335E+00
  8    8    8      Si   14  --   3.49022478E+01  1.13730077E+01 -1.43478835E-01  1.22421222E+00
  9    9    9      Si   14  --   5.98174368E+01  1.19825409E+01  2.52037509E-02  1.91592867E+00
  10   10   10     Si   14  --   6.08552533E+01  1.21307502E+01  4.04253964E-03  1.94175453E+00
  11   11   11     Si   14  --   5.90251505E+01  1.19454611E+01  5.56470031E-02  1.89918563E+00
  12   12   12     Si   14  --   5.91498147E+01  1.21289855E+01 -7.55454331E-02  1.90370913E+00
  13   13   13     Se   34  --   2.78785576E+02  3.36196511E+01  9.31393296E-02  6.85107795E+00
  14   14   14     Se   34  --   2.78894086E+02  3.35457892E+01 -6.15612895E-01  6.88438409E+00
  15   15   15     Se   34  --   2.47226405E+02  3.35266197E+01  4.77319205E-01  6.84444327E+00
  16   16   16     Se   34  --   2.57947358E+02  3.33791259E+01 -2.98563681E-01  6.86279947E+00
  17   17   17     Se   34  --   2.34605306E+02  3.90555230E+01 -2.01614472E+00  7.02829590E+00
  18   18   18     Se   34  --   2.48963362E+02  4.05677961E+01  6.16466691E+00  6.62167625E+00
  19   19   19     Se   34  --   2.38673464E+02  3.97112004E+01 -1.65105075E+00  6.83954017E+00
  20   20   20     Se   34  --   2.45123140E+02  3.43521242E+01 -3.29085347E-01  6.85268980E+00
  21   21   21     Se   34  --   2.36886279E+02  3.54271168E+01 -6.74327439E-01  6.85108698E+00
  22   22   22     Se   34  --   2.34783740E+02  3.36327227E+01 -9.31413522E-01  7.02548150E+00
  23   23   23     Se   34  --   2.23570542E+02  3.42640532E+01  2.80394057E+00  7.08885862E+00
  24   24   24     Se   34  --   2.26568573E+02  3.37166284E+01  1.93462340E+01  7.04000892E+00
  25   25   25     Se   34  --   2.27564214E+02  6.95277777E+01 -2.00159791E+01  6.87191083E+00
  26   26   26     Se   34  --   2.31243223E+02  3.38459319E+01  1.25251392E+00  6.84280832E+00
  27   27   27     Se   34  --   2.42899272E+02  3.36956129E+01 -1.95777953E+00  6.61160490E+00
  28   28   28     Se   34  --   2.48107686E+02  3.35985304E+01  2.04323149E+00  6.61371902E+00
  29   29   29     Se   34  --   2.48672320E+02  3.38241546E+01 -1.84650645E+00  6.85262027E+00
  30   30   30     Se   34  --   2.53451868E+02  3.39562613E+01  2.66875855E-01  6.88167790E+00
  31   31   31     Se   34  --   2.53632786E+02  3.37349109E+01 -4.11944685E-01  7.02353533E+00
  32   32   32     Se   34  --   2.39247785E+02  3.49577242E+01 -1.04446491E+00  7.03250341E+00
  33   33   33     Se   34  --   2.65952798E+02  3.40363176E+01 -1.05796731E+00  6.89235453E+00
  34   34   34     Se   34  --   2.37480544E+02  3.71370487E+01  3.18519142E+00  6.84541548E+00
  35   35   35     Se   34  --   2.41658275E+02  3.37627448E+01 -5.76375232E-01  6.84420596E+00
  36   36   36     Se   34  --   2.38785055E+02  3.57007099E+01  1.44243710E+00  6.61497045E+00
  37   37   37     Se   34  --   2.36673929E+02  3.35997406E+01 -1.64864054E+00  7.02887575E+00
  38   38   38     Se   34  --   2.50066354E+02  3.42254356E+01  1.15052295E-01  6.90153356E+00
  39   39   39     Se   34  --   2.43835368E+02  3.33364141E+01 -3.24422009E-01  6.85044497E+00
  40   40   40     Sn   50  --   1.39944288E+02  4.73007334E+01 -8.93988725E-02  1.27387329E+01
  41   41   41     Sn   50  --   1.39499707E+02  5.39430113E+01 -5.83992286E-02  1.27215285E+01
  42   42   42     Sn   50  --   1.38010755E+02  4.72413302E+01 -1.45587403E+00  1.27336266E+01
  43   43   43     Sn   50  --   1.39555660E+02  5.02777383E+01 -4.86520385E-04  1.27492387E+01
  44   44   44     Sn   50  --   1.37670452E+02  4.76123943E+01  1.19609327E-01  1.27336493E+01
  45   45   45     Sn   50  --   1.37645042E+02  4.72655312E+01  6.99084698E-02  1.27373841E+01
------------------------------------------------------------------------------------------------
  Sum                            8.27827736E+03  1.40248579E+03 -3.29510863E-11  2.99999998E+02
```

critic2 took 22.9 s, reading the grids included, with 16 threads (AMD EPYC).

The basins hold 300.000 of the cell's 300 valence electrons, and fill 1226.71 of its 1226.71 Å³. An atom's charge is the valence count that the calculation gives it, less the electrons N in its basin. Its radius is that of a sphere of the basin's volume.

| Site | Atoms | Fractional position | Valence | N | Charge (e) | Volume (Å³) | Radius (Å) |
| --- | --- | --- | --- | --- | --- | --- | --- |
| Si1 | 1 | 0.334 0.165 0.060 | 4 | 1.247 | +2.753 | 5.39 | 1.09 |
| Si2 | 1 | 0.751 0.007 0.667 | 4 | 1.917 | +2.083 | 8.92 | 1.29 |
| Si3 | 1 | 0.791 0.218 0.419 | 4 | 1.569 | +2.431 | 6.95 | 1.18 |
| Si4 | 1 | 0.435 0.374 0.473 | 4 | 1.547 | +2.453 | 6.79 | 1.17 |
| Si5 | 1 | 0.765 0.033 0.014 | 4 | 1.224 | +2.776 | 5.17 | 1.07 |
| Si6 | 1 | 0.852 0.216 0.741 | 4 | 1.916 | +2.084 | 8.86 | 1.28 |
| Si7 | 1 | 0.441 0.405 0.804 | 4 | 1.942 | +2.058 | 9.02 | 1.29 |
| Si8 | 1 | 0.041 0.587 0.195 | 4 | 1.899 | +2.101 | 8.75 | 1.28 |
| Si9 | 1 | 0.142 0.795 0.259 | 4 | 1.904 | +2.096 | 8.77 | 1.28 |
| Sn1 | 1 | 0.728 0.996 0.330 | 14 | 12.739 | +1.261 | 20.74 | 1.70 |
| Sn2 | 1 | 0.444 0.387 0.133 | 14 | 12.722 | +1.278 | 20.67 | 1.70 |
| Sn3 | 1 | 0.041 0.566 0.516 | 14 | 12.734 | +1.266 | 20.45 | 1.70 |
| Sn4 | 1 | 0.150 0.804 0.593 | 14 | 12.749 | +1.251 | 20.68 | 1.70 |
| Sn5 | 1 | 0.041 0.605 0.868 | 14 | 12.734 | +1.266 | 20.40 | 1.70 |
| Sn6 | 1 | 0.170 0.844 0.948 | 14 | 12.737 | +1.263 | 20.40 | 1.69 |
| Se1 | 1 | 0.959 0.135 0.299 | 6 | 6.851 | -0.851 | 41.31 | 2.14 |
| Se2 | 1 | 0.204 0.264 0.181 | 6 | 6.884 | -0.884 | 41.33 | 2.14 |
| Se3 | 1 | 0.789 0.502 0.254 | 6 | 6.844 | -0.844 | 36.64 | 2.06 |
| Se4 | 1 | 0.245 0.440 0.398 | 6 | 6.863 | -0.863 | 38.22 | 2.09 |
| Se5 | 1 | 0.347 0.697 0.300 | 6 | 7.028 | -1.028 | 34.76 | 2.02 |
| Se6 | 1 | 0.849 0.679 0.466 | 6 | 6.622 | -0.622 | 36.89 | 2.07 |
| Se7 | 1 | 0.972 0.888 0.375 | 6 | 6.840 | -0.840 | 35.37 | 2.04 |
| Se8 | 1 | 0.473 0.917 0.550 | 6 | 6.853 | -0.853 | 36.32 | 2.05 |
| Se9 | 1 | 0.517 0.108 0.451 | 6 | 6.851 | -0.851 | 35.10 | 2.03 |
| Se10 | 1 | 0.032 0.113 0.632 | 6 | 7.026 | -1.026 | 34.79 | 2.03 |
| Se11 | 1 | 0.128 0.295 0.526 | 6 | 7.089 | -1.089 | 33.13 | 1.99 |
| Se12 | 1 | 0.634 0.307 0.693 | 6 | 7.040 | -1.040 | 33.57 | 2.00 |
| Se13 | 1 | 0.695 0.488 0.585 | 6 | 6.872 | -0.872 | 33.72 | 2.00 |
| Se14 | 1 | 0.271 0.496 0.748 | 6 | 6.843 | -0.843 | 34.27 | 2.01 |
| Se15 | 1 | 0.369 0.691 0.637 | 6 | 6.612 | -0.612 | 35.99 | 2.05 |
| Se16 | 1 | 0.850 0.722 0.824 | 6 | 6.614 | -0.614 | 36.77 | 2.06 |
| Se17 | 1 | 0.933 0.913 0.717 | 6 | 6.853 | -0.853 | 36.85 | 2.06 |
| Se18 | 1 | 0.518 0.940 0.892 | 6 | 6.882 | -0.882 | 37.56 | 2.08 |
| Se19 | 1 | 0.580 0.112 0.779 | 6 | 7.024 | -1.024 | 37.58 | 2.08 |
| Se20 | 1 | 0.158 0.312 0.852 | 6 | 7.032 | -1.032 | 35.45 | 2.04 |
| Se21 | 1 | 0.573 0.259 0.005 | 6 | 6.892 | -0.892 | 39.41 | 2.11 |
| Se22 | 1 | 0.706 0.504 0.921 | 6 | 6.845 | -0.845 | 35.19 | 2.03 |
| Se23 | 1 | 0.195 0.486 0.080 | 6 | 6.844 | -0.844 | 35.81 | 2.04 |
| Se24 | 1 | 0.362 0.725 0.992 | 6 | 6.615 | -0.615 | 35.38 | 2.04 |
| Se25 | 1 | 0.842 0.685 0.152 | 6 | 7.029 | -1.029 | 35.07 | 2.03 |
| Se26 | 1 | 0.920 0.943 0.072 | 6 | 6.902 | -0.902 | 37.06 | 2.07 |
| Se27 | 1 | 0.396 0.886 0.205 | 6 | 6.850 | -0.850 | 36.13 | 2.05 |
| O1 | 1 | 0.549 0.098 0.070 | 6 | 7.644 | -1.644 | 18.42 | 1.64 |
| O2 | 1 | 0.618 0.298 0.412 | 6 | 7.639 | -1.639 | 18.11 | 1.63 |
| O3 | 1 | 0.046 0.098 0.003 | 6 | 7.638 | -1.638 | 18.54 | 1.64 |

For an error bar the charges were found again in r²SCAN with lighter settings: 500 eV, a 3×1×1 mesh, a grid of 60×192×216 points and no rVV10.

```
* Integrated atomic properties
# Integrable properties 1 to 4
# Id   cp   ncp   Name  Z   mult     Volume            Pop             Lap          electrons
  1    1    1      O    8   --   1.24228366E+02  9.67112345E+00 -5.54048323E-01  7.63984148E+00
  2    2    2      O    8   --   1.22072340E+02  9.78500618E+00 -4.77399750E-01  7.63522299E+00
  3    3    3      O    8   --   1.25145022E+02  9.61556161E+00 -1.20387093E-01  7.63393354E+00
  4    4    4      Si   14  --   3.67286374E+01  1.19194923E+01  3.82218270E-01  1.26015345E+00
  5    5    5      Si   14  --   6.02861327E+01  1.21276183E+01  1.27628798E-01  1.92693845E+00
  6    6    6      Si   14  --   4.71417070E+01  1.10791499E+01  4.29352336E-01  1.57997795E+00
  7    7    7      Si   14  --   4.60961208E+01  1.16219755E+01 -6.61169550E-02  1.55861843E+00
  8    8    8      Si   14  --   3.53353730E+01  1.13566173E+01  1.17537928E-01  1.23751562E+00
  9    9    9      Si   14  --   6.00057552E+01  1.18334862E+01  4.11538572E-02  1.92646090E+00
  10   10   10     Si   14  --   6.09651956E+01  1.15203221E+01  6.68893057E-02  1.95121800E+00
  11   11   11     Si   14  --   5.91299912E+01  1.16772855E+01  1.11295947E-01  1.90958694E+00
  12   12   12     Si   14  --   5.92579939E+01  1.15764414E+01  5.59757759E-02  1.91350184E+00
  13   13   13     Se   34  --   2.78794121E+02  3.32183260E+01 -2.42203479E-01  6.84647429E+00
  14   14   14     Se   34  --   2.78958301E+02  3.38902984E+01 -2.95940638E-02  6.87939134E+00
  15   15   15     Se   34  --   2.47213861E+02  3.34142404E+01  6.76527202E-01  6.84140149E+00
  16   16   16     Se   34  --   2.57635199E+02  3.34514609E+01  3.44141874E-01  6.85881403E+00
  17   17   17     Se   34  --   2.34696181E+02  3.88311104E+01  4.19072865E-01  7.02357381E+00
  18   18   18     Se   34  --   2.48814964E+02  3.31154652E+01 -1.68772185E+00  6.61958577E+00
  19   19   19     Se   34  --   2.38641779E+02  3.33193170E+01 -2.46091579E-02  6.83679452E+00
  20   20   20     Se   34  --   2.45017588E+02  3.35116368E+01  2.32660395E-01  6.84886456E+00
  21   21   21     Se   34  --   2.36745543E+02  3.33325437E+01 -1.76804171E-02  6.84619314E+00
  22   22   22     Se   34  --   2.34755904E+02  3.34984525E+01  1.86113888E-01  7.02023726E+00
  23   23   23     Se   34  --   2.23523236E+02  3.38217970E+01  6.95206813E-01  7.08482478E+00
  24   24   24     Se   34  --   2.26532936E+02  3.61159251E+01 -1.84448975E+00  7.03547878E+00
  25   25   25     Se   34  --   2.27427462E+02  3.32605653E+01  1.18030636E-01  6.86710287E+00
  26   26   26     Se   34  --   2.31174854E+02  3.33418165E+01  7.89424400E-01  6.84009717E+00
  27   27   27     Se   34  --   2.42864139E+02  3.31860445E+01 -5.21847732E-01  6.60955253E+00
  28   28   28     Se   34  --   2.47992953E+02  3.63147274E+01 -3.98446418E-01  6.61174704E+00
  29   29   29     Se   34  --   2.48505894E+02  3.59210676E+01 -8.18215536E-01  6.84956524E+00
  30   30   30     Se   34  --   2.53105618E+02  3.35680205E+01  1.01535732E+00  6.87636296E+00
  31   31   31     Se   34  --   2.53476111E+02  3.35315964E+01 -1.53300904E+00  7.01847002E+00
  32   32   32     Se   34  --   2.39255373E+02  3.38497773E+01 -4.11914749E-01  7.02725157E+00
  33   33   33     Se   34  --   2.65474719E+02  3.33604621E+01  7.14589341E-01  6.88626246E+00
  34   34   34     Se   34  --   2.37410899E+02  3.38585802E+01 -3.66676928E-01  6.84148500E+00
  35   35   35     Se   34  --   2.41603336E+02  3.35176951E+01  4.67128464E-02  6.84103846E+00
  36   36   36     Se   34  --   2.38662862E+02  3.39389907E+01  2.02261220E+00  6.61301052E+00
  37   37   37     Se   34  --   2.36665500E+02  3.34285505E+01  3.08747890E-01  7.02314724E+00
  38   38   38     Se   34  --   2.49627862E+02  3.34458467E+01 -5.74906256E-01  6.89613052E+00
  39   39   39     Se   34  --   2.43778288E+02  3.60311809E+01 -4.25512114E-01  6.84691957E+00
  40   40   40     Sn   50  --   1.40020289E+02  4.69886810E+01  4.69825128E-01  1.27424833E+01
  41   41   41     Sn   50  --   1.39560614E+02  4.66713141E+01  4.77484805E-02  1.27255290E+01
  42   42   42     Sn   50  --   1.38175471E+02  4.59618715E+01  6.95656767E-01  1.27376173E+01
  43   43   43     Sn   50  --   1.39675353E+02  4.84903148E+01  7.33466012E-02  1.27531468E+01
  44   44   44     Sn   50  --   1.37830653E+02  4.60054974E+01 -1.85472594E-01  1.27374843E+01
  45   45   45     Sn   50  --   1.37825749E+02  5.18290491E+01 -1.32381151E-01  1.27407738E+01
  46    --   --    ??   --  --   4.41109819E-01  2.19284008E-04  2.44806483E-01  2.18966214E-04
------------------------------------------------------------------------------------------------
  Sum                            8.27827736E+03  1.33980652E+03  1.05958853E-11  3.00000000E+02
```

critic2 took 6.8 s, reading the grids included, with 16 threads (AMD EPYC).

Then they were found with those settings in the hybrid HSE06.

```
       N       E                     dE             d eps       ncg     rms          rms(c)
DAV:   1    -0.253940257522E+03   -0.25394E+03   -0.70881E+00  1224   0.127E+01    0.214E+00
DAV:   2    -0.254037798235E+03   -0.97541E-01   -0.76616E-01  1368   0.360E+00    0.204E+00
DAV:   3    -0.254030843741E+03    0.69545E-02   -0.41949E-02  1208   0.109E+00    0.169E+00
DAV:   4    -0.254026915528E+03    0.39282E-02   -0.17668E-02  1144   0.487E-01    0.132E+00
DAV:   5    -0.254026584772E+03    0.33076E-03   -0.73039E-03   904   0.397E-01    0.101E+00
DAV:   6    -0.254026676613E+03   -0.91841E-04   -0.17022E-03   560   0.355E-01    0.771E-01
DAV:   7    -0.254026985751E+03   -0.30914E-03   -0.37474E-03   512   0.447E-01    0.581E-01
DAV:   8    -0.254027142488E+03   -0.15674E-03   -0.89274E-04   448   0.354E-01    0.437E-01
DAV:   9    -0.254027291020E+03   -0.14853E-03   -0.11627E-03   464   0.424E-01    0.329E-01
DAV:  10    -0.254027403323E+03   -0.11230E-03   -0.79881E-04   448   0.339E-01    0.247E-01
DAV:  11    -0.254027500153E+03   -0.96830E-04   -0.68771E-04   448   0.395E-01    0.186E-01
DAV:  12    -0.254027586582E+03   -0.86429E-04   -0.64594E-04   448   0.312E-01    0.140E-01
DAV:  13    -0.254027657248E+03   -0.70667E-04   -0.52397E-04   424   0.344E-01    0.105E-01
DAV:  14    -0.254027716356E+03   -0.59108E-04   -0.45651E-04   400   0.273E-01
   1 F= -.25402772E+03 E0= -.25402772E+03  d E =-.365631E-21
```

```
* Integrated atomic properties
# Integrable properties 1 to 4
# Id   cp   ncp   Name  Z   mult     Volume            Pop             Lap          electrons
  1    1    1      O    8   --   1.24123475E+02  9.67005504E+00 -6.04960774E-01  7.63880433E+00
  2    2    2      O    8   --   1.22018846E+02  9.78694613E+00 -4.75709056E-01  7.63734005E+00
  3    3    3      O    8   --   1.25085830E+02  9.61450709E+00 -2.12120953E-01  7.63288212E+00
  4    4    4      Si   14  --   3.69880685E+01  1.19363621E+01  3.84271716E-01  1.27694283E+00
  5    5    5      Si   14  --   6.02537569E+01  1.21391809E+01  1.11852349E-01  1.93871905E+00
  6    6    6      Si   14  --   4.72721852E+01  1.10924428E+01  4.16755464E-01  1.59342401E+00
  7    7    7      Si   14  --   4.62631665E+01  1.16358689E+01 -1.19739818E-01  1.57262578E+00
  8    8    8      Si   14  --   3.56083061E+01  1.13731784E+01  1.25819099E-01  1.25397563E+00
  9    9    9      Si   14  --   6.00164391E+01  1.18453018E+01  6.58437012E-02  1.93847311E+00
  10   10   10     Si   14  --   6.09031379E+01  1.15300861E+01  6.34880251E-02  1.96119549E+00
  11   11   11     Si   14  --   5.91350240E+01  1.16897232E+01  1.12712037E-01  1.92224920E+00
  12   12   12     Si   14  --   5.92595876E+01  1.15886619E+01  6.28143276E-02  1.92595995E+00
  13   13   13     Se   34  --   2.78940458E+02  3.32128118E+01 -1.68849984E-01  6.84106092E+00
  14   14   14     Se   34  --   2.79048580E+02  3.38838261E+01  1.59506065E-02  6.87293732E+00
  15   15   15     Se   34  --   2.47557752E+02  3.34173402E+01  6.43667563E-01  6.84443602E+00
  16   16   16     Se   34  --   2.57819226E+02  3.34501792E+01  3.82484639E-01  6.85740756E+00
  17   17   17     Se   34  --   2.34708770E+02  3.88247805E+01  4.79513091E-01  7.01725462E+00
  18   18   18     Se   34  --   2.49079376E+02  3.31186448E+01 -1.68799096E+00  6.62269886E+00
  19   19   19     Se   34  --   2.38979902E+02  3.33223247E+01 -6.37799280E-02  6.83964085E+00
  20   20   20     Se   34  --   2.45325084E+02  3.35143076E+01  1.95607867E-01  6.85141601E+00
  21   21   21     Se   34  --   2.36749040E+02  3.33285940E+01  8.71382586E-02  6.84197656E+00
  22   22   22     Se   34  --   2.34691759E+02  3.34909435E+01  1.48415584E-01  7.01258530E+00
  23   23   23     Se   34  --   2.23565630E+02  3.38169079E+01  6.09148295E-01  7.07940980E+00
  24   24   24     Se   34  --   2.26638970E+02  3.61131908E+01 -1.77641476E+00  7.03234053E+00
  25   25   25     Se   34  --   2.27676285E+02  3.32623797E+01  2.03738308E-01  6.86848094E+00
  26   26   26     Se   34  --   2.31424848E+02  3.33442519E+01  7.43623758E-01  6.84216764E+00
  27   27   27     Se   34  --   2.43168249E+02  3.31897460E+01 -4.57911989E-01  6.61310909E+00
  28   28   28     Se   34  --   2.48288900E+02  3.63184117E+01 -3.56786083E-01  6.61521960E+00
  29   29   29     Se   34  --   2.48869792E+02  3.59243918E+01 -7.77934384E-01  6.85277716E+00
  30   30   30     Se   34  --   2.53186618E+02  3.35659654E+01  9.27307143E-01  6.87393846E+00
  31   31   31     Se   34  --   2.53514909E+02  3.35244495E+01 -1.50015472E+00  7.01132165E+00
  32   32   32     Se   34  --   2.39354674E+02  3.38467998E+01 -4.45271857E-01  7.02403322E+00
  33   33   33     Se   34  --   2.65390240E+02  3.33526427E+01  8.45308893E-01  6.87829561E+00
  34   34   34     Se   34  --   2.37699991E+02  3.38614590E+01 -3.16437437E-01  6.84400537E+00
  35   35   35     Se   34  --   2.41889115E+02  3.35200521E+01 -2.33408161E-02  6.84323812E+00
  36   36   36     Se   34  --   2.38920440E+02  3.39426676E+01  2.44977917E+00  6.61632578E+00
  37   37   37     Se   34  --   2.36653735E+02  3.34215604E+01  1.29594711E-01  7.01617018E+00
  38   38   38     Se   34  --   2.49736880E+02  3.34436211E+01 -5.79384693E-01  6.89356945E+00
  39   39   39     Se   34  --   2.44052159E+02  3.60334378E+01 -5.39521630E-01  6.84906069E+00
  40   40   40     Sn   50  --   1.39145877E+02  4.69737688E+01  4.28534117E-01  1.27282425E+01
  41   41   41     Sn   50  --   1.38716128E+02  4.66576469E+01  1.86420753E-02  1.27124909E+01
  42   42   42     Sn   50  --   1.37330790E+02  4.59471161E+01  6.98010584E-01  1.27234868E+01
  43   43   43     Sn   50  --   1.38785544E+02  4.84749332E+01  1.61028891E-02  1.27384011E+01
  44   44   44     Sn   50  --   1.36988587E+02  4.59907540E+01 -2.04399561E-01  1.27233582E+01
  45   45   45     Sn   50  --   1.37008821E+02  5.18142742E+01 -3.15553023E-01  1.27263481E+01
  46    --   --    ??   --  --   4.42401178E-01  2.02272737E-04  2.60138151E-01  2.03710526E-04
------------------------------------------------------------------------------------------------
  Sum                            8.27827736E+03  1.33980670E+03  1.41553436E-14  3.00000000E+02
```

The error bar is the root of the sum of the squares of the two changes in each element's mean. It covers the settings and the choice between these two functionals, and not the choice of how to divide space.

| Element | First run (e) | Lighter settings (e) | HSE06 (e) | ± |
| --- | --- | --- | --- | --- |
| Si | +2.315 | +2.304 | +2.291 | 0.017 |
| Sn | +1.264 | +1.260 | +1.275 | 0.015 |
| Se | -0.870 | -0.866 | -0.865 | 0.004 |
| O | -1.641 | -1.636 | -1.636 | 0.004 |

Hirshfeld's rule divides space otherwise. It shares the density at each point among the atoms in proportion to their free, neutral densities, and usually gives smaller charges. Here it was applied to the smooth valence density of the first run.

```
* Integrated atomic properties
# Integrable properties 1 to 4
# Id   cp   ncp   Name  Z   mult     Volume            Pop             Lap          electrons
  1    1    1      O    8   --   6.89687311E+01  8.27532369E+00 -2.92822823E+00  6.26278581E+00
  2    2    2      O    8   --   6.84446114E+01  8.26493240E+00 -2.92463876E+00  6.25968071E+00
  3    3    3      O    8   --   6.93942609E+01  8.28017190E+00 -2.93214635E+00  6.26284672E+00
  4    4    4      Si   14  --   1.48395266E+02  1.37193240E+01  3.82174707E+00  3.66878937E+00
  5    5    5      Si   14  --   1.40515064E+02  1.39109917E+01  1.80030355E+00  3.81542558E+00
  6    6    6      Si   14  --   1.40653055E+02  1.41047887E+01  2.83388284E+00  3.73768216E+00
  7    7    7      Si   14  --   1.34998971E+02  1.36767656E+01  2.90083149E+00  3.74924728E+00
  8    8    8      Si   14  --   1.40661533E+02  1.38306945E+01  3.81975090E+00  3.68095348E+00
  9    9    9      Si   14  --   1.39089606E+02  1.39013865E+01  1.81544981E+00  3.79816839E+00
  10   10   10     Si   14  --   1.36706751E+02  1.40416937E+01  1.81448910E+00  3.81657831E+00
  11   11   11     Si   14  --   1.37986216E+02  1.39009327E+01  1.81838888E+00  3.81782984E+00
  12   12   12     Si   14  --   1.37616581E+02  1.40782674E+01  1.83792068E+00  3.81628242E+00
  13   13   13     Se   34  --   2.32895775E+02  3.28684216E+01 -6.94917981E-01  6.11773032E+00
  14   14   14     Se   34  --   2.31336464E+02  3.27726753E+01 -6.85693005E-01  6.12977209E+00
  15   15   15     Se   34  --   2.07497270E+02  3.27880270E+01 -7.39443258E-01  6.12400592E+00
  16   16   16     Se   34  --   2.15200684E+02  3.26161183E+01 -7.21067580E-01  6.11795993E+00
  17   17   17     Se   34  --   1.99155879E+02  3.80994813E+01 -8.99098462E-01  6.09076132E+00
  18   18   18     Se   34  --   2.15114933E+02  4.00903194E+01 -5.32425781E-01  6.16106316E+00
  19   19   19     Se   34  --   2.01357126E+02  3.89764072E+01 -7.67839034E-01  6.12277081E+00
  20   20   20     Se   34  --   2.05345976E+02  3.36171560E+01 -7.45143408E-01  6.13560425E+00
  21   21   21     Se   34  --   2.01153053E+02  3.46916084E+01 -6.94834433E-01  6.13395811E+00
  22   22   22     Se   34  --   1.98309532E+02  3.26803565E+01 -8.69858146E-01  6.09138827E+00
  23   23   23     Se   34  --   1.84905732E+02  3.32700188E+01 -9.11694873E-01  6.11415845E+00
  24   24   24     Se   34  --   1.87462310E+02  3.27628662E+01 -9.23717038E-01  6.10444654E+00
  25   25   25     Se   34  --   1.92279540E+02  6.87666710E+01 -9.07948830E-01  6.12936164E+00
  26   26   26     Se   34  --   1.95475151E+02  3.31122079E+01 -7.32764819E-01  6.12698223E+00
  27   27   27     Se   34  --   2.10873963E+02  3.32271214E+01 -4.92439072E-01  6.16047179E+00
  28   28   28     Se   34  --   2.14991290E+02  3.31268232E+01 -4.99763547E-01  6.15907900E+00
  29   29   29     Se   34  --   2.09033300E+02  3.30826316E+01 -7.41272410E-01  6.12904458E+00
  30   30   30     Se   34  --   2.11841603E+02  3.31776694E+01 -7.28816105E-01  6.12155491E+00
  31   31   31     Se   34  --   2.12236879E+02  3.27840135E+01 -8.72843142E-01  6.09066665E+00
  32   32   32     Se   34  --   2.00799796E+02  3.40097160E+01 -9.22186431E-01  6.10285016E+00
  33   33   33     Se   34  --   2.21360967E+02  3.32562897E+01 -6.96369914E-01  6.13101895E+00
  34   34   34     Se   34  --   2.00686946E+02  3.64055161E+01 -7.53654563E-01  6.13171381E+00
  35   35   35     Se   34  --   2.03231408E+02  3.30245840E+01 -7.31449080E-01  6.12421495E+00
  36   36   36     Se   34  --   2.07355283E+02  3.52293805E+01 -5.03451325E-01  6.16083185E+00
  37   37   37     Se   34  --   2.00024586E+02  3.26414754E+01 -8.76045426E-01  6.08899051E+00
  38   38   38     Se   34  --   2.07275914E+02  3.34332373E+01 -7.41376002E-01  6.12795722E+00
  39   39   39     Se   34  --   2.03810227E+02  3.25942401E+01 -7.41735006E-01  6.12642814E+00
  40   40   40     Sn   50  --   2.10370254E+02  4.82546352E+01  1.03782556E+00  1.36566883E+01
  41   41   41     Sn   50  --   2.12329749E+02  5.49085234E+01  1.01235091E+00  1.36509209E+01
  42   42   42     Sn   50  --   2.04550989E+02  4.82009559E+01  1.15637675E+00  1.36587884E+01
  43   43   43     Sn   50  --   2.08568023E+02  5.12374744E+01  1.06378995E+00  1.36741960E+01
  44   44   44     Sn   50  --   2.04906132E+02  4.85793385E+01  1.08213446E+00  1.36656073E+01
  45   45   45     Sn   50  --   2.03109973E+02  4.82145566E+01  1.09762006E+00  1.36527412E+01
------------------------------------------------------------------------------------------------
  Sum                            8.27827736E+03  1.40248579E+03  1.20209664E-09  2.99999998E+02
```

critic2 took 27.9 s, reading the grids included, with 16 threads (AMD EPYC).

| Element | Valence | Mean N | Hirshfeld charge (e) | Bader charge (e) |
| --- | --- | --- | --- | --- |
| Si | 4 | 3.767 | +0.233 | +2.315 |
| Sn | 14 | 13.660 | +0.340 | +1.264 |
| Se | 6 | 6.124 | -0.124 | -0.870 |
| O | 6 | 6.262 | -0.262 | -1.641 |

The nominal charges are oxidation states that were assumed with the composition, and not calculated, so they need not be this structure's. Against them the mean Bader charges are Si +2.31 for +4 (58%), Sn +1.26 for +4 (32%), Se -0.87 for -2 (44%) and O -1.64 for -2 (82%).

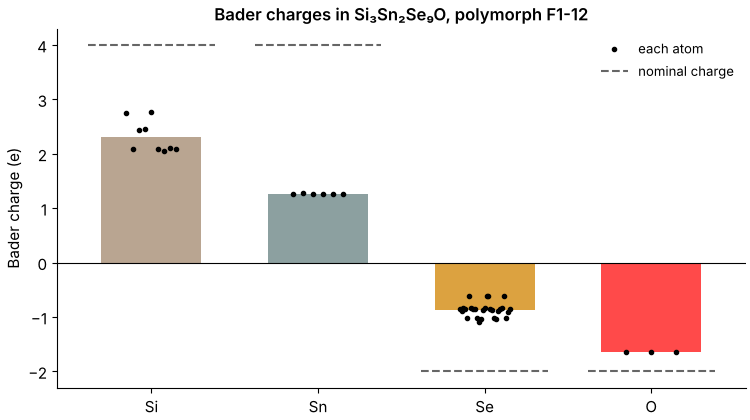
The Bader charge of each atom (dots) and each element's mean (bars), with the assumed nominal charges (dashed).

Neighbours are pairs with no third atom in the sphere that they span, and within 1.2 times either atom's nearest distance, with each distance scaled by the two covalent radii. A contact with under a fifth of the density of the densest one between the same elements is left out, as is one whose line dips twice. Along each pair's straight line the density of all electrons was interpolated, and its least value found. That lies close to the bond critical point of an unbent bond. It is low where closed shells touch, and higher where electrons are shared. Its place divides the distance into two radii.

| Pair | Distance (Å) | In the cell | Least density (e/Å³) | First radius (Å) | Second radius (Å) |
| --- | --- | --- | --- | --- | --- |
| Si5–O1 | 1.632 | 1 | 1.033 | 0.69 | 0.95 |
| Si5–O3 | 1.633 | 1 | 1.030 | 0.69 | 0.95 |
| Si4–O2 | 1.639 | 1 | 1.011 | 0.67 | 0.97 |
| Si3–O2 | 1.640 | 1 | 1.009 | 0.67 | 0.97 |
| Si1–O1 | 1.641 | 1 | 1.008 | 0.67 | 0.97 |
| Si1–O3 | 1.643 | 1 | 1.002 | 0.67 | 0.97 |
| Si5–Se26 | 2.265 | 1 | 0.663 | 0.82 | 1.45 |
| Si4–Se13 | 2.268 | 1 | 0.650 | 0.82 | 1.45 |
| Si4–Se11 | 2.272 | 1 | 0.647 | 0.82 | 1.45 |
| Si5–Se18 | 2.272 | 1 | 0.655 | 0.82 | 1.45 |
| Si4–Se4 | 2.275 | 1 | 0.645 | 0.82 | 1.46 |
| Si8–Se23 | 2.275 | 1 | 0.635 | 0.82 | 1.46 |
| Si9–Se27 | 2.275 | 1 | 0.635 | 0.82 | 1.46 |
| Si2–Se17 | 2.278 | 1 | 0.632 | 0.82 | 1.46 |
| Si9–Se7 | 2.278 | 1 | 0.630 | 0.82 | 1.46 |
| Si8–Se3 | 2.279 | 1 | 0.631 | 0.82 | 1.46 |
| Si7–Se22 | 2.280 | 1 | 0.631 | 0.82 | 1.46 |
| Si8–Se5 | 2.280 | 1 | 0.634 | 0.82 | 1.46 |
| Si1–Se21 | 2.281 | 1 | 0.654 | 0.82 | 1.46 |
| Si2–Se8 | 2.281 | 1 | 0.627 | 0.82 | 1.46 |
| Si3–Se1 | 2.282 | 1 | 0.648 | 0.82 | 1.46 |
| Si7–Se14 | 2.282 | 1 | 0.630 | 0.82 | 1.46 |
| Si6–Se10 | 2.283 | 1 | 0.633 | 0.82 | 1.46 |
| Si6–Se20 | 2.283 | 1 | 0.629 | 0.82 | 1.46 |
| Si1–Se2 | 2.284 | 1 | 0.653 | 0.82 | 1.46 |
| Si8–Se25 | 2.284 | 1 | 0.629 | 0.82 | 1.46 |
| Si9–Se5 | 2.284 | 1 | 0.629 | 0.82 | 1.46 |
| Si9–Se25 | 2.285 | 1 | 0.629 | 0.82 | 1.46 |
| Si6–Se19 | 2.286 | 1 | 0.631 | 0.82 | 1.46 |
| Si2–Se10 | 2.287 | 1 | 0.630 | 0.82 | 1.46 |
| Si3–Se9 | 2.287 | 1 | 0.645 | 0.82 | 1.46 |
| Si6–Se12 | 2.289 | 1 | 0.622 | 0.82 | 1.46 |
| Si2–Se19 | 2.292 | 1 | 0.625 | 0.85 | 1.44 |
| Si7–Se20 | 2.292 | 1 | 0.622 | 0.83 | 1.47 |
| Si7–Se12 | 2.293 | 1 | 0.621 | 0.83 | 1.47 |
| Si3–Se11 | 2.296 | 1 | 0.622 | 0.83 | 1.47 |
| Sn1–Se9 | 2.535 | 1 | 0.517 | 1.22 | 1.32 |
| Sn2–Se21 | 2.541 | 1 | 0.508 | 1.22 | 1.32 |
| Sn2–Se2 | 2.543 | 1 | 0.506 | 1.22 | 1.32 |
| Sn4–Se15 | 2.549 | 1 | 0.509 | 1.22 | 1.33 |
| Sn5–Se24 | 2.550 | 1 | 0.508 | 1.22 | 1.33 |
| Sn2–Se3 | 2.552 | 1 | 0.501 | 1.22 | 1.33 |
| Sn3–Se15 | 2.552 | 1 | 0.507 | 1.22 | 1.33 |
| Sn1–Se27 | 2.554 | 1 | 0.499 | 1.23 | 1.33 |
| Sn2–Se23 | 2.554 | 1 | 0.499 | 1.23 | 1.33 |
| Sn5–Se16 | 2.554 | 1 | 0.504 | 1.23 | 1.33 |
| Sn6–Se24 | 2.556 | 1 | 0.503 | 1.23 | 1.33 |
| Sn6–Se16 | 2.558 | 1 | 0.501 | 1.23 | 1.33 |
| Sn5–Se14 | 2.559 | 1 | 0.494 | 1.23 | 1.33 |
| Sn1–Se7 | 2.560 | 1 | 0.494 | 1.23 | 1.33 |
| Sn3–Se6 | 2.560 | 1 | 0.498 | 1.23 | 1.33 |
| Sn4–Se8 | 2.560 | 1 | 0.495 | 1.23 | 1.33 |
| Sn4–Se6 | 2.560 | 1 | 0.498 | 1.23 | 1.33 |
| Sn1–Se1 | 2.561 | 1 | 0.492 | 1.23 | 1.33 |
| Sn4–Se17 | 2.561 | 1 | 0.494 | 1.23 | 1.33 |
| Sn5–Se22 | 2.566 | 1 | 0.489 | 1.23 | 1.33 |
| Sn3–Se13 | 2.569 | 1 | 0.486 | 1.23 | 1.34 |
| Sn3–Se4 | 2.579 | 1 | 0.480 | 1.24 | 1.34 |
| Sn6–Se18 | 2.594 | 1 | 0.468 | 1.25 | 1.35 |
| Sn6–Se26 | 2.597 | 1 | 0.465 | 1.25 | 1.35 |

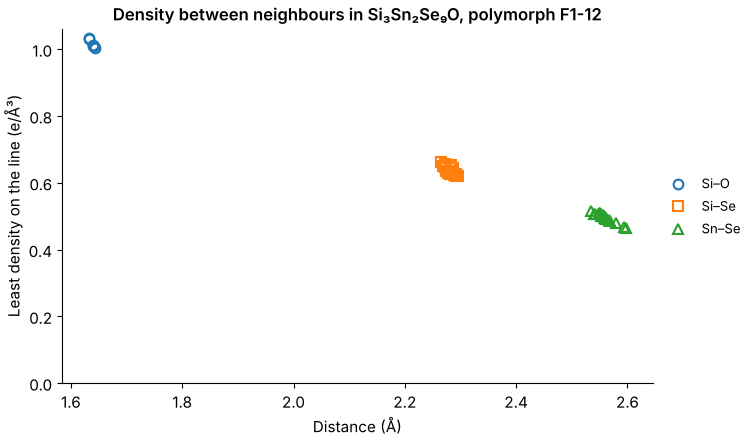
The least electron density on the straight line between each pair of neighbours, against their distance.

This is the density in e/Å³ along the densest contact of each pair of elements, against the share of the way from the first atom to the second.

| Share | Si–O, 1.63 Å | Si–Se, 2.26 Å | Sn–Se, 2.53 Å |
| --- | --- | --- | --- |
| 0.15 | 34.8 | 12.2 | 24.3 |
| 0.20 | 14.3 | 3.34 | 11.9 |
| 0.25 | 5.6 | 1.18 | 4.71 |
| 0.30 | 2.38 | 0.731 | 1.91 |
| 0.35 | 1.31 | 0.663 | 0.944 |
| 0.40 | 1.04 | 0.672 | 0.621 |
| 0.45 | 1.08 | 0.702 | 0.527 |
| 0.50 | 1.26 | 0.754 | 0.523 |
| 0.55 | 1.56 | 0.836 | 0.575 |
| 0.60 | 1.99 | 0.958 | 0.68 |
| 0.65 | 2.61 | 1.15 | 0.844 |
| 0.70 | 3.46 | 1.58 | 1.13 |
| 0.75 | 4.57 | 3.05 | 1.89 |
| 0.80 | 5.89 | 9.14 | 5.16 |
| 0.85 | 8.08 | 33 | 20.9 |

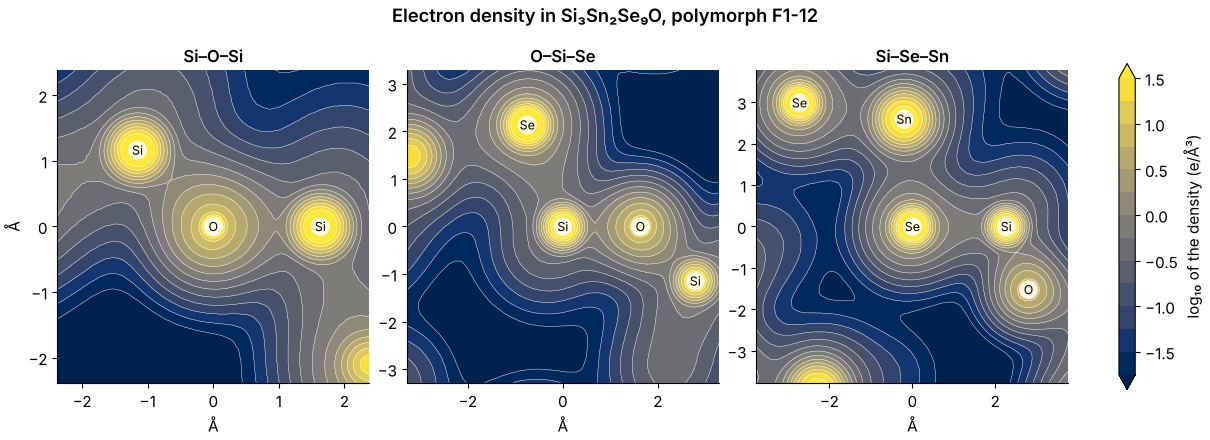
The density of all electrons in planes through Si–O–Si, O–Si–Se and Si–Se–Sn, with contours a quarter of a decade apart. Atoms within 0.35 Å of a plane are labelled.

The electron localisation function, ELF, is near 1 where electrons pair, 0.5 in a uniform gas, and near 0 between closed shells. It was found from the smooth valence orbitals on a grid of 30×96×112 points, so it is only qualitative near a nucleus, and means nothing inside the cores. These are its values along the same lines.

| Share | Si–O | Si–Se | Sn–Se |
| --- | --- | --- | --- |
| 0.25 | 0.32 | 0.80 | 0.13 |
| 0.30 | 0.51 | 0.89 | 0.26 |
| 0.35 | 0.67 | 0.92 | 0.33 |
| 0.40 | 0.76 | 0.92 | 0.37 |
| 0.45 | 0.81 | 0.92 | 0.46 |
| 0.50 | 0.84 | 0.90 | 0.63 |
| 0.55 | 0.85 | 0.89 | 0.75 |
| 0.60 | 0.86 | 0.87 | 0.79 |
| 0.65 | 0.85 | 0.84 | 0.80 |
| 0.70 | 0.81 | 0.79 | 0.78 |
| 0.75 | 0.75 | 0.71 | 0.72 |

| Pair | Mean ELF where the density is least |
| --- | --- |
| Si–O | 0.77 |
| Si–Se | 0.89 |
| Sn–Se | 0.56 |

Only the outer shell of Si counts in this ELF, which raises it beside that element even where a bond is ionic. A high value there doesn't show covalent bonding.

Its maxima above 0.6 that lie over 0.45 Å from every nucleus mark bonding pairs, lone pairs, or the closed outer shell of an anion or a cation. One this close to a heavy atom can lie inside its core. In a void with almost no density the function is unreliable. Those over 0.5 Å beyond the nearest atom's covalent radius aren't listed. This is the highest beside each site.

| Nearest site | ELF | Fractional position | Distance (Å) | Next nearest | Its distance (Å) |
| --- | --- | --- | --- | --- | --- |
| Se19 | 0.94 | 0.400 0.115 0.777 | 0.87 | Si6 | 2.75 |
| Se1 | 0.94 | 0.133 0.146 0.304 | 0.82 | Si3 | 2.68 |
| Se25 | 0.94 | 0.667 0.688 0.161 | 0.86 | Si9 | 2.72 |
| Se16 | 0.94 | 0.667 0.719 0.830 | 0.89 | Sn5 | 2.95 |
| Se6 | 0.94 | 0.667 0.677 0.473 | 0.89 | Sn3 | 2.97 |
| Se4 | 0.94 | 0.100 0.396 0.366 | 0.90 | Si4 | 2.66 |
| Se10 | 0.94 | 0.200 0.115 0.643 | 0.82 | Si6 | 2.67 |
| Se24 | 0.94 | 0.533 0.729 0.982 | 0.84 | Sn6 | 2.89 |
| Se2 | 0.94 | 0.000 0.260 0.179 | 0.97 | Si1 | 2.78 |
| Se9 | 0.94 | 0.600 0.104 0.491 | 0.85 | Si3 | 2.69 |
| Se20 | 0.94 | 0.067 0.344 0.893 | 0.88 | Si6 | 2.73 |
| Se14 | 0.94 | 0.133 0.458 0.705 | 0.93 | Si7 | 2.75 |
| Se5 | 0.94 | 0.533 0.698 0.295 | 0.90 | Si9 | 2.79 |
| Se15 | 0.94 | 0.300 0.688 0.679 | 0.86 | Sn3 | 2.90 |
| Se22 | 0.94 | 0.800 0.469 0.938 | 0.89 | Si7 | 2.69 |
| Se21 | 0.94 | 0.767 0.260 0.009 | 0.92 | Si1 | 2.77 |
| Se12 | 0.94 | 0.767 0.344 0.679 | 0.91 | Si7 | 2.72 |
| Se11 | 0.94 | 0.033 0.333 0.562 | 0.88 | Si3 | 2.62 |
| Se27 | 0.94 | 0.500 0.854 0.170 | 0.85 | Si9 | 2.72 |
| Se23 | 0.94 | 0.333 0.521 0.062 | 0.93 | Si8 | 2.73 |
| Se8 | 0.94 | 0.367 0.958 0.545 | 0.91 | Si2 | 2.64 |
| Se18 | 0.94 | 0.600 0.896 0.857 | 0.88 | Si5 | 2.79 |
| Se26 | 0.94 | 0.067 0.979 0.107 | 0.89 | Si5 | 2.67 |
| Se13 | 0.94 | 0.800 0.458 0.607 | 0.91 | Si4 | 2.70 |
| Se3 | 0.94 | 0.667 0.531 0.286 | 0.88 | Si8 | 2.76 |
| Se7 | 0.94 | 0.833 0.854 0.384 | 0.85 | Si9 | 2.67 |
| Se17 | 0.93 | 0.067 0.948 0.759 | 0.91 | Si2 | 2.74 |
| Si1 | 0.92 | 0.267 0.198 0.107 | 0.91 | Se2 | 1.39 |
| Si5 | 0.92 | 0.667 0.000 0.964 | 0.91 | Se18 | 1.37 |
| Si3 | 0.91 | 0.667 0.177 0.429 | 0.88 | Se9 | 1.41 |
| Si4 | 0.91 | 0.367 0.396 0.438 | 0.92 | Se4 | 1.36 |
| Si6 | 0.90 | 0.733 0.177 0.759 | 0.94 | Se19 | 1.35 |
| Si7 | 0.90 | 0.533 0.365 0.759 | 0.97 | Se12 | 1.33 |
| Si2 | 0.90 | 0.900 0.042 0.652 | 0.95 | Se10 | 1.38 |
| Si9 | 0.90 | 0.267 0.833 0.241 | 0.94 | Se27 | 1.35 |
| Si8 | 0.90 | 0.933 0.552 0.214 | 0.88 | Se3 | 1.40 |
| O2 | 0.87 | 0.600 0.292 0.375 | 0.64 | Si3 | 1.95 |
| O3 | 0.87 | 0.033 0.104 0.973 | 0.58 | Si1 | 1.93 |
| O1 | 0.87 | 0.567 0.104 0.107 | 0.64 | Si1 | 1.96 |

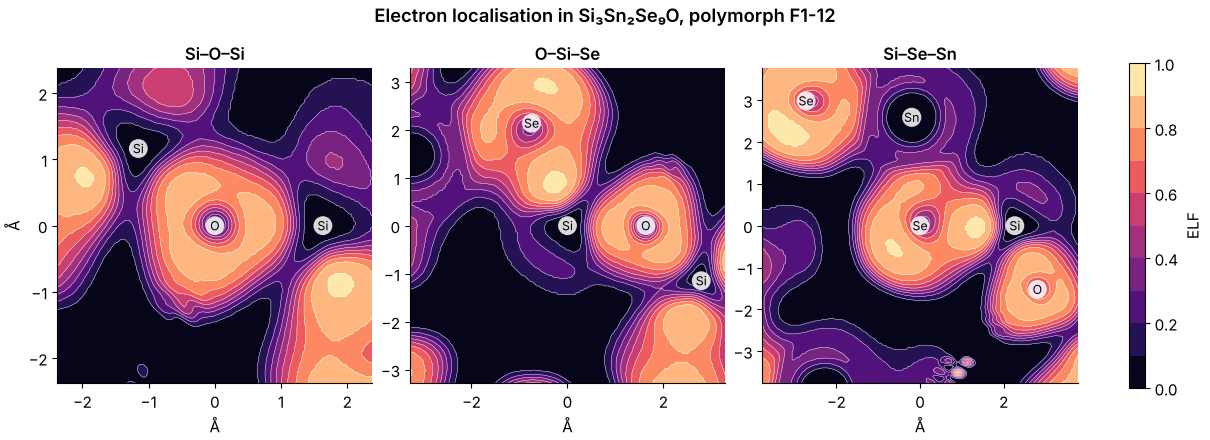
The electron localisation function of the valence electrons in planes through Si–O–Si, O–Si–Se and Si–Se–Sn. Atoms within 0.35 Å of a plane are labelled, and values inside their cores mean nothing. Any specks or ragged edges where the density is low are numerical noise.

VASP averages an electron's electrostatic energy in the smooth density over a small sphere round each nucleus. Between atoms of one element, a lower energy tends to bind the core electrons more tightly. It isn't a core level, which also feels exchange and correlation, and the true shape of the atom's own shells inside its sphere. So calculated core levels can split by more or less. These are VASP's values in eV, with the atoms in order of atomic number.

```
 average (electrostatic) potential at core
       1-122.8790       2-122.9660       3-122.8903       4 -91.0734       5 -90.9126
       6 -91.0066       7 -91.0163       8 -91.0611       9 -90.9373      10 -90.9579
      11 -90.9997      12 -91.0033      13 -59.9763      14 -59.8833      15 -60.1995
      16 -60.1492      17 -60.0357      18 -59.9639      19 -60.1709      20 -60.0553
      21 -59.8866      22 -59.9435      23 -59.8609      24 -60.0023      25 -60.0051
      26 -60.0592      27 -59.9191      28 -59.9293      29 -60.0562      30 -60.0498
      31 -59.9735      32 -59.9987      33 -59.8594      34 -60.0677      35 -60.1735
      36 -59.9210      37 -60.0487      38 -60.0355      39 -60.1510      40 -84.4747
      41 -84.5153      42 -84.4798      43 -84.3687      44 -84.4060      45 -84.4962
```

| Site | Energy at the core (eV) | Below the element's mean (eV) | Madelung potential of the Bader charges (V) | Of the nominal charges (V) |
| --- | --- | --- | --- | --- |
| Si1 | -91.073 | +0.08 | -26.55 | -36.75 |
| Si2 | -90.913 | -0.08 | -15.42 | -30.90 |
| Si3 | -91.007 | +0.01 | -21.06 | -33.65 |
| Si4 | -91.016 | +0.02 | -21.42 | -33.98 |
| Si5 | -91.061 | +0.06 | -26.99 | -37.28 |
| Si6 | -90.937 | -0.06 | -15.16 | -30.81 |
| Si7 | -90.958 | -0.04 | -15.37 | -31.04 |
| Si8 | -91.000 | 0.00 | -15.10 | -30.05 |
| Si9 | -91.003 | +0.01 | -15.14 | -30.18 |
| Sn1 | -84.475 | +0.02 | -8.65 | -26.68 |
| Sn2 | -84.515 | +0.06 | -8.76 | -26.66 |
| Sn3 | -84.480 | +0.02 | -9.15 | -27.39 |
| Sn4 | -84.369 | -0.09 | -9.31 | -27.76 |
| Sn5 | -84.406 | -0.05 | -9.32 | -27.95 |
| Sn6 | -84.496 | +0.04 | -9.19 | -27.77 |
| Se1 | -59.976 | -0.04 | +8.53 | +19.93 |
| Se2 | -59.883 | -0.13 | +8.67 | +19.32 |
| Se3 | -60.200 | +0.19 | +8.72 | +20.78 |
| Se4 | -60.149 | +0.14 | +8.58 | +20.17 |
| Se5 | -60.036 | +0.02 | +11.84 | +21.44 |
| Se6 | -59.964 | -0.05 | +4.97 | +18.30 |
| Se7 | -60.171 | +0.16 | +8.56 | +20.12 |
| Se8 | -60.055 | +0.04 | +8.35 | +19.64 |
| Se9 | -59.887 | -0.13 | +8.65 | +19.27 |
| Se10 | -59.944 | -0.07 | +11.39 | +20.38 |
| Se11 | -59.861 | -0.15 | +11.94 | +19.45 |
| Se12 | -60.002 | -0.01 | +11.54 | +20.47 |
| Se13 | -60.005 | -0.01 | +8.62 | +18.82 |
| Se14 | -60.059 | +0.05 | +8.18 | +19.13 |
| Se15 | -59.919 | -0.09 | +4.74 | +17.84 |
| Se16 | -59.929 | -0.08 | +4.65 | +17.38 |
| Se17 | -60.056 | +0.04 | +8.22 | +19.29 |
| Se18 | -60.050 | +0.04 | +8.59 | +18.47 |
| Se19 | -59.974 | -0.04 | +11.34 | +20.46 |
| Se20 | -59.999 | -0.02 | +11.51 | +20.97 |
| Se21 | -59.859 | -0.15 | +8.80 | +18.95 |
| Se22 | -60.068 | +0.05 | +8.32 | +19.59 |
| Se23 | -60.173 | +0.16 | +8.60 | +20.17 |
| Se24 | -59.921 | -0.09 | +4.84 | +17.82 |
| Se25 | -60.049 | +0.03 | +11.68 | +21.00 |
| Se26 | -60.035 | +0.02 | +8.87 | +19.33 |
| Se27 | -60.151 | +0.14 | +8.62 | +20.39 |
| O1 | -122.879 | -0.03 | +26.43 | +35.99 |
| O2 | -122.966 | +0.05 | +25.80 | +37.32 |
| O3 | -122.890 | -0.02 | +26.37 | +35.70 |

The Madelung potentials are Ewald sums over point charges at the other nuclei. A higher one binds electrons more tightly, but it leaves out the atom's own charge and the shapes of its neighbours, so it need not follow small shifts. Their energy, E = ½ Σ qV, is -9.14 eV per atom with the Bader charges and -34.57 with the nominal ones.

## Thermal expansion and heat capacity of polymorph F1-12

The phonons here are calculated in the learned interatomic potential that was used for the structure search.

A harmonic crystal doesn't expand. A real one does because its frequencies change with strain, so that straining it can lower the phonons' free energy at the cost of some elastic energy. Two routes are taken. The first expands to first order about the static structure, which gives every direction. The second finds the least of the free energy over several volumes, which also gives the bulk modulus against temperature, but it keeps the static shape of the cell at each volume. Neither includes the change of frequency that the phonons' own amplitudes bring.

### Polymorph F1-12

The structure (P1, 45 atoms) was taken from DFT and relaxed again in the learned potential, since phonons need a structure at rest in the forces that are used. Its volume went from 27.260 to 26.581 Å³ per atom, a change of −2.5%, and the furthest that an atom moved within the cell was 0.040 Å. The conventional cell is then a = 4.753, b = 15.531 and c = 18.063 Å, with α = 114.4°, β = 91.5° and γ = 98.3°.

The force constants come from moving each of the 45 atoms of the primitive cell by ±0.02 Å along three axes, in a supercell of 1665 atoms whose shortest repeat is 37.1 Å. On a mesh of 16×6×4 wave vectors, which avoids Γ, the frequencies reach 31.03 THz and average 6.69 THz. The lowest is 0.09 THz, so none is imaginary.

The mesh's modes are spread as follows, per atom of the crystal. Each mode is divided among the elements by their shares of its kinetic energy.

| Frequency (THz) | All | O | Si | Se | Sn |
| --- | --- | --- | --- | --- | --- |
| 0.00 to 1.03 | 0.1250 | 0.0017 | 0.0080 | 0.0861 | 0.0292 |
| 1.03 to 2.07 | 0.4517 | 0.0038 | 0.0199 | 0.3247 | 0.1034 |
| 2.07 to 3.10 | 0.4985 | 0.0047 | 0.0237 | 0.4199 | 0.0502 |
| 3.10 to 4.14 | 0.2582 | 0.0035 | 0.0207 | 0.2053 | 0.0288 |
| 4.14 to 5.17 | 0.1527 | 0.0087 | 0.0198 | 0.1124 | 0.0117 |
| 5.17 to 6.21 | 0.1778 | 0.0062 | 0.0086 | 0.1570 | 0.0059 |
| 6.21 to 7.24 | 0.3417 | 0.0052 | 0.0052 | 0.2566 | 0.0747 |
| 7.24 to 8.28 | 0.2389 | 0.0114 | 0.0073 | 0.1279 | 0.0923 |
| 8.28 to 9.31 | 0.0750 | 0.0355 | 0.0171 | 0.0211 | 0.0013 |
| 9.31 to 10.34 | 0.0361 | 0.0180 | 0.0074 | 0.0105 | 0.0002 |
| 10.34 to 11.38 | 0.0500 | 0.0001 | 0.0403 | 0.0095 | 0.0001 |
| 11.38 to 12.41 | 0.0975 | 0.0199 | 0.0612 | 0.0159 | 0.0005 |
| 12.41 to 13.45 | 0.1308 | 0.0057 | 0.1038 | 0.0207 | 0.0006 |
| 13.45 to 14.48 | 0.1297 | 0.0030 | 0.1082 | 0.0179 | 0.0006 |
| 14.48 to 15.52 | 0.1031 | 0.0038 | 0.0847 | 0.0142 | 0.0004 |
| 18.62 to 19.65 | 0.0083 | 0.0018 | 0.0065 | 0.0001 | 0.0000 |
| 19.65 to 20.69 | 0.0111 | 0.0028 | 0.0082 | 0.0001 | 0.0000 |
| 20.69 to 21.72 | 0.0306 | 0.0083 | 0.0221 | 0.0001 | 0.0000 |
| 21.72 to 22.76 | 0.0167 | 0.0045 | 0.0121 | 0.0000 | 0.0000 |
| 28.96 to 30.00 | 0.0303 | 0.0231 | 0.0072 | 0.0000 | 0.0000 |
| 30.00 to 31.03 | 0.0363 | 0.0283 | 0.0080 | 0.0000 | 0.0000 |

#### Heat capacity and entropy

With x = hν/kT, a mode adds k·x²eˣ/(eˣ − 1)² to the heat capacity, k[x/(eˣ − 1) − ln(1 − e⁻ˣ)] to the entropy, and hν/2 + kT ln(1 − e⁻ˣ) to the free energy. These are averaged over the mesh, and given per atom. The mean square frequency is 78.76 THz², which corresponds to a Debye temperature of (h/k)·√(5⟨ν²⟩/3) = 550 K.

| T (K) | Free energy (meV) | Energy (meV) | Entropy (k) | Cv (k) | Cv (J/(g K)) |
| --- | --- | --- | --- | --- | --- |
| 0 | 41.47 | 41.47 | 0.0000 | 0.0000 | 0.0000 |
| 30 | 41.21 | 42.02 | 0.3115 | 0.5663 | 0.0674 |
| 40 | 40.86 | 42.61 | 0.5069 | 0.7973 | 0.0948 |
| 50 | 40.34 | 43.38 | 0.7068 | 0.9964 | 0.1185 |
| 75 | 38.29 | 45.98 | 1.1907 | 1.3983 | 0.1663 |
| 100 | 35.23 | 49.34 | 1.6365 | 1.7021 | 0.2025 |
| 125 | 31.26 | 53.27 | 2.0425 | 1.9352 | 0.2302 |
| 150 | 26.46 | 57.64 | 2.4120 | 2.1159 | 0.2517 |
| 200 | 14.63 | 67.34 | 3.0582 | 2.3693 | 0.2819 |
| 250 | 0.25 | 77.93 | 3.6056 | 2.5316 | 0.3012 |
| 300 | −16.33 | 89.08 | 4.0774 | 2.6404 | 0.3141 |
| 350 | −34.80 | 100.63 | 4.4905 | 2.7164 | 0.3231 |
| 400 | −54.96 | 112.46 | 4.8570 | 2.7714 | 0.3297 |
| 450 | −76.61 | 124.49 | 5.1859 | 2.8123 | 0.3345 |
| 500 | −99.60 | 136.68 | 5.4839 | 2.8434 | 0.3382 |
| 600 | −149.17 | 161.38 | 6.0065 | 2.8867 | 0.3434 |
| 700 | −202.91 | 186.39 | 6.4537 | 2.9145 | 0.3467 |
| 800 | −260.24 | 211.59 | 6.8442 | 2.9333 | 0.3489 |
| 900 | −320.74 | 236.93 | 7.1905 | 2.9466 | 0.3505 |
| 1000 | −384.06 | 262.36 | 7.5015 | 2.9564 | 0.3517 |

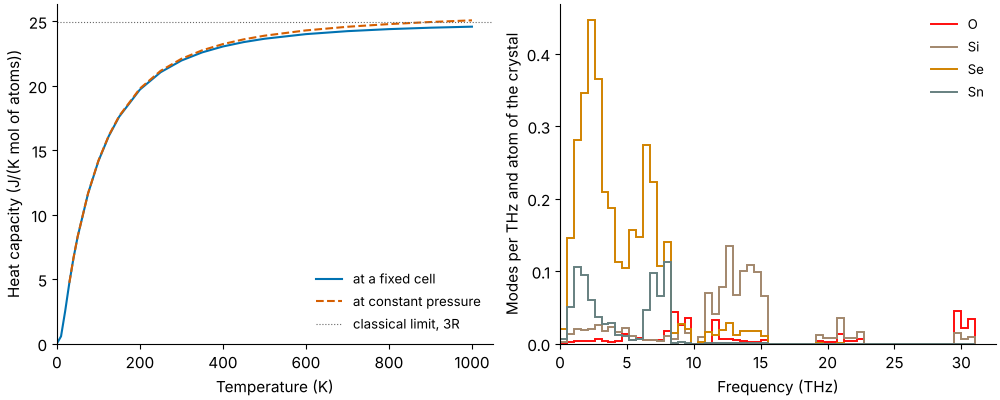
The lattice's heat capacity in F1-12 (left), and the density of the phonons from which it comes, divided among the elements by their shares of each mode's kinetic energy (right).

#### Stiffness

The cell was strained by ±0.6% in each of the six Voigt directions, with shears as engineering strains, and its atoms were relaxed each time. x, y and z are the Cartesian axes in which the conventional cell's unit vectors are a = (1.000, 0.000, 0.000), b = (−0.144, 0.990, −0.003), c = (−0.026, −0.419, 0.908). Stresses are in GPa, and positive in tension.

| Strain | xx | yy | zz | yz | xz | xy | Energy (meV/atom) | Largest shift (Å) |
| --- | --- | --- | --- | --- | --- | --- | --- | --- |
| +xx | 0.200 | 0.178 | 0.068 | 0.056 | 0.000 | −0.004 | 0.103 | 0.012 |
| −xx | −0.203 | −0.185 | −0.071 | −0.057 | 0.000 | 0.004 | 0.103 | 0.012 |
| +yy | 0.178 | 0.381 | 0.103 | 0.139 | −0.001 | −0.006 | 0.193 | 0.016 |
| −yy | −0.185 | −0.385 | −0.107 | −0.140 | 0.001 | 0.006 | 0.195 | 0.016 |
| +zz | 0.067 | 0.103 | 0.116 | 0.012 | −0.002 | −0.001 | 0.061 | 0.017 |
| −zz | −0.071 | −0.107 | −0.128 | −0.011 | 0.003 | 0.003 | 0.065 | 0.016 |
| +yz | 0.056 | 0.139 | 0.011 | 0.084 | −0.001 | −0.008 | 0.044 | 0.014 |
| −yz | −0.057 | −0.140 | −0.012 | −0.082 | 0.001 | 0.008 | 0.044 | 0.014 |
| +xz | −0.001 | −0.002 | −0.004 | 0.000 | 0.057 | 0.037 | 0.032 | 0.018 |
| −xz | 0.000 | −0.001 | 0.002 | 0.002 | −0.057 | −0.037 | 0.031 | 0.019 |
| +xy | −0.005 | −0.007 | −0.003 | −0.008 | 0.037 | 0.133 | 0.069 | 0.026 |
| −xy | 0.003 | 0.004 | 0.001 | 0.008 | −0.037 | −0.133 | 0.069 | 0.027 |

Each column of the stiffness is the difference between two such stresses over 0.012. So C₁₁ = (0.200 − (−0.203))/0.012 = 33.6 GPa. Making the matrix symmetric and giving it the relaxed structure's symmetry changes no entry by more than 0.1 GPa.

| C (GPa) | xx | yy | zz | yz | xz | xy |
| --- | --- | --- | --- | --- | --- | --- |
| xx | 33.6 | 30.2 | 11.5 | 9.4 | 0.0 | −0.6 |
| yy | 30.2 | 63.9 | 17.5 | 23.3 | −0.1 | −1.0 |
| zz | 11.5 | 17.5 | 20.3 | 1.9 | −0.5 | −0.4 |
| yz | 9.4 | 23.3 | 1.9 | 13.8 | −0.1 | −1.3 |
| xz | 0.0 | −0.1 | −0.5 | −0.1 | 9.5 | 6.2 |
| xy | −0.6 | −1.0 | −0.4 | −1.3 | 6.2 | 22.1 |

Its least eigenvalue is 3.0 GPa, so it resists every strain. Its inverse is the compliance S, and one over the sum of S's upper left nine entries is the static bulk modulus under even pressure, 16.1 GPa.

#### Grüneisen parameters

The force constants were calculated again in each of the twelve strained cells. A mode with eigenvector e and angular frequency ω then has γᵢ = −⟨e|∂D/∂εᵢ|e⟩/(2ω²) = −∂ln ω/∂εᵢ, where D is the dynamical matrix, and its volume parameter is the mean of γ along x, y and z. The optical modes at Γ are these. Modes within 0.005 THz share their mean. No separate long-range electric term is added to the phonons, so the splitting of longitudinal from transverse optical modes is missing at Γ and rough near it.

| Mode | THz | Mostly | γ xx | γ yy | γ zz | γ volume |
| --- | --- | --- | --- | --- | --- | --- |
| 4 | 0.76 | Se 63% | 1.50 | 1.13 | 2.84 | 1.82 |
| 5 | 0.79 | Se 68% | 2.26 | 2.27 | 3.30 | 2.61 |
| 6 | 0.82 | Se 74% | 0.84 | 0.15 | 2.67 | 1.22 |
| 7 | 0.85 | Se 67% | 1.41 | −0.18 | 3.70 | 1.64 |
| 8 | 0.95 | Se 64% | 2.00 | 1.29 | 4.47 | 2.59 |
| 9 | 0.97 | Se 62% | 0.41 | 0.19 | 2.72 | 1.11 |
| 10 | 1.04 | Se 73% | 2.56 | 0.66 | 4.18 | 2.47 |
| 11 | 1.05 | Se 71% | 1.60 | 1.51 | 2.54 | 1.88 |
| 12 | 1.11 | Se 73% | 1.62 | 1.46 | 3.07 | 2.05 |
| 13 | 1.15 | Se 63% | 1.30 | 0.43 | 3.26 | 1.66 |
| 14 | 1.18 | Se 72% | 1.08 | 1.40 | 3.09 | 1.86 |
| 15 | 1.29 | Se 67% | 1.42 | 1.51 | 1.56 | 1.50 |
| 16 | 1.32 | Se 67% | 1.26 | 0.74 | 0.32 | 0.77 |
| 17 | 1.34 | Se 66% | 1.12 | 0.35 | 0.72 | 0.73 |
| 18 | 1.47 | Se 70% | 1.00 | 0.63 | 0.77 | 0.80 |
| 19 | 1.64 | Se 67% | 0.39 | −0.38 | 0.62 | 0.21 |
| 20 | 1.83 | Se 83% | 1.13 | 0.68 | 0.66 | 0.82 |
| 21 | 1.85 | Se 75% | 0.28 | 1.23 | 0.09 | 0.54 |
| 22 | 1.92 | Se 79% | 0.62 | 0.67 | 0.16 | 0.48 |
| 23 | 1.94 | Se 71% | 0.75 | 0.42 | 0.40 | 0.52 |
| 24 | 1.98 | Se 71% | 0.66 | 0.58 | 0.24 | 0.49 |
| 25 | 2.04 | Se 65% | 0.27 | 0.66 | 0.25 | 0.39 |
| 26 | 2.09 | Se 75% | 0.64 | 0.71 | 0.07 | 0.47 |
| 27 | 2.15 | Se 75% | 0.29 | 0.55 | 0.06 | 0.30 |
| 28 | 2.17 | Se 70% | −0.27 | 0.57 | 0.05 | 0.12 |
| 29 | 2.22 | Se 82% | 0.31 | 0.39 | 0.24 | 0.31 |
| 30 | 2.24 | Se 87% | 1.09 | 1.10 | 0.76 | 0.98 |
| 31 | 2.35 | Se 91% | 1.10 | 1.57 | 0.41 | 1.03 |
| 32 | 2.41 | Se 89% | 0.83 | 0.82 | 0.28 | 0.64 |
| 33 | 2.44 | Se 90% | 1.14 | 0.73 | 0.48 | 0.78 |
| 34 | 2.49 | Se 94% | 1.40 | 0.70 | 0.67 | 0.92 |
| 35 | 2.51 | Se 97% | 1.66 | 0.76 | 0.86 | 1.09 |
| 36 | 2.52 | Se 80% | 0.58 | 0.14 | 0.17 | 0.30 |
| 37 | 2.53 | Se 82% | 0.83 | 0.65 | 0.26 | 0.58 |
| 38 | 2.58 | Se 85% | 0.72 | 0.72 | 0.41 | 0.62 |
| 39 | 2.59 | Se 92% | 1.30 | 0.70 | 0.60 | 0.87 |
| 40 | 2.65 | Se 84% | 0.85 | 0.62 | 0.70 | 0.73 |
| 41 | 2.69 | Se 83% | 0.73 | 0.64 | 0.38 | 0.58 |
| 42 | 2.75 | Se 79% | 0.54 | 0.83 | 0.35 | 0.57 |
| 43 | 2.78 | Se 84% | 0.90 | 1.05 | 0.27 | 0.74 |
| 44 | 2.80 | Se 71% | 0.36 | 1.03 | 0.17 | 0.52 |
| 45 | 2.87 | Se 88% | 1.05 | 0.82 | 0.20 | 0.69 |
| 46 | 2.93 | Se 91% | 1.05 | 0.93 | 0.31 | 0.77 |
| 47 | 2.94 | Se 61% | 0.84 | 0.54 | 0.29 | 0.56 |
| 48 | 3.03 | Se 77% | 0.20 | 0.33 | 0.10 | 0.21 |
| 49 | 3.05 | Se 87% | 0.67 | 0.67 | 0.14 | 0.49 |
| 50 | 3.08 | Se 93% | 0.82 | 0.82 | 0.28 | 0.64 |
| 51 | 3.31 | Se 97% | 1.24 | 1.10 | 0.42 | 0.92 |
| 52 | 3.36 | Se 92% | 0.85 | 0.74 | 0.29 | 0.63 |
| 53 | 3.54 | Se 87% | 0.53 | 0.46 | 0.13 | 0.37 |
| 54 | 3.60 | Se 84% | 0.50 | 0.37 | 0.30 | 0.39 |
| 55 | 3.67 | Se 67% | 0.36 | 0.59 | 0.24 | 0.40 |
| 56 | 3.70 | Se 76% | 0.02 | 0.24 | 0.02 | 0.09 |
| 57 | 3.88 | Se 73% | 0.32 | 0.57 | 0.07 | 0.32 |
| 58 | 3.96 | Se 84% | 0.34 | 0.43 | 0.10 | 0.29 |
| 59 | 3.99 | Se 78% | 0.14 | 0.29 | 0.06 | 0.16 |
| 60 | 4.02 | Se 79% | 0.10 | 0.26 | 0.06 | 0.14 |
| 61 | 4.05 | Se 78% | 0.27 | 0.44 | 0.17 | 0.29 |
| 62 | 4.35 | Se 75% | 0.33 | 0.11 | 0.06 | 0.16 |
| 63 | 4.54 | Se 73% | 0.25 | 0.10 | 0.07 | 0.14 |
| 64 | 4.57 | Se 82% | −0.01 | 0.23 | 0.08 | 0.10 |
| 65 | 4.79 | Se 73% | 0.28 | 0.23 | 0.09 | 0.20 |
| 66 | 5.04 | Se 33% | 0.23 | 0.68 | 0.24 | 0.38 |
| 67 | 5.09 | Se 85% | 0.18 | 0.29 | 0.12 | 0.20 |
| 68 | 5.22 | Se 89% | 0.16 | 0.20 | 0.05 | 0.14 |
| 69 | 5.29 | Se 86% | 0.23 | 0.23 | 0.17 | 0.21 |
| 70 | 5.54 | Se 97% | 0.51 | 0.67 | 0.23 | 0.47 |
| 71 | 5.60 | Se 96% | 0.36 | 0.59 | 0.34 | 0.43 |
| 72 | 5.74 | Se 93% | 0.57 | 0.40 | 0.19 | 0.39 |
| 73 | 5.91 | Se 92% | 0.24 | 0.51 | 0.16 | 0.30 |
| 74 | 6.03 | Se 94% | 0.50 | 0.64 | 0.26 | 0.47 |
| 75 | 6.08 | Se 96% | 0.45 | 0.58 | 0.35 | 0.46 |
| 76 | 6.28 | Se 64% | 0.20 | 0.78 | 0.34 | 0.44 |
| 77 | 6.29 | Se 71% | 0.22 | 0.67 | 0.27 | 0.39 |
| 78 | 6.33 | Se 86% | 0.37 | 0.55 | 0.20 | 0.37 |
| 79 | 6.45 | Se 96% | 0.34 | 0.54 | 0.23 | 0.37 |
| 80 | 6.47 | Se 92% | 0.34 | 0.51 | 0.18 | 0.34 |
| 81 | 6.59 | Se 93% | 0.24 | 0.53 | 0.16 | 0.31 |
| 82 | 6.61 | Se 69% | 0.40 | 0.83 | 0.34 | 0.52 |
| 83 | 6.71 | Se 98% | 0.27 | 0.54 | 0.22 | 0.34 |
| 84 | 6.75 | Se 61% | 0.50 | 0.93 | 0.36 | 0.60 |
| 85 | 6.81 | Se 70% | 0.23 | 0.79 | 0.37 | 0.46 |
| 86 | 6.97 | Se 56% | 0.46 | 0.47 | 0.17 | 0.37 |
| 87 | 6.99 | Se 64% | 0.38 | 0.92 | 0.41 | 0.57 |
| 88 | 7.12 | Se 57% | 0.44 | 0.58 | 0.30 | 0.44 |
| 89 | 7.16 | Se 63% | 0.50 | 0.95 | 0.35 | 0.60 |
| 90 | 7.19 | Se 97% | 0.16 | 0.38 | 0.12 | 0.22 |
| 91 | 7.21 | Se 87% | 0.27 | 0.55 | 0.20 | 0.34 |
| 92 | 7.25 | Se 64% | 0.53 | 0.89 | 0.28 | 0.56 |
| 93 | 7.50 | Se 56% | 0.51 | 1.03 | 0.30 | 0.61 |
| 94 | 7.61 | Se 54% | 0.46 | 1.00 | 0.23 | 0.56 |
| 95 | 7.87 | Se 51% | 0.31 | 0.60 | 0.14 | 0.35 |
| 96 | 7.89 | Se 53% | 0.34 | 0.47 | 0.18 | 0.33 |
| 97 | 7.94 | Se 53% | 0.35 | 0.56 | 0.23 | 0.38 |
| 98 | 7.95 | Se 51% | 0.35 | 0.56 | 0.23 | 0.38 |
| 99 | 8.05 | Se 51% | 0.36 | 0.64 | 0.22 | 0.41 |
| 100 | 8.06 | Se 49% | 0.36 | 0.50 | 0.20 | 0.35 |
| 101 | 8.22 | O 43% | 0.03 | 0.46 | 0.10 | 0.20 |
| 102 | 8.57 | O 80% | 0.01 | −0.06 | −0.03 | −0.03 |
| 103 | 8.62 | O 51% | −0.19 | 0.47 | 0.05 | 0.11 |
| 104 | 8.94 | Si 44% | 0.15 | 0.48 | 0.21 | 0.28 |
| 105 | 9.44 | O 42% | 0.44 | 0.27 | 0.10 | 0.27 |
| 106 | 9.47 | O 56% | 0.52 | 0.34 | 0.10 | 0.32 |
| 107 | 10.80 | Si 79% | −0.05 | 0.63 | 0.21 | 0.27 |
| 108 | 10.89 | Si 81% | −0.03 | 0.58 | 0.13 | 0.23 |
| 109 | 11.24 | Si 79% | −0.07 | 0.71 | 0.21 | 0.28 |
| 110 | 11.39 | O 75% | 1.14 | 0.63 | 0.12 | 0.63 |
| 111 | 12.21 | Si 79% | −0.06 | 0.79 | 0.17 | 0.30 |
| 112 | 12.28 | Si 82% | −0.03 | 0.86 | 0.27 | 0.37 |
| 113 | 12.40 | Si 81% | 0.33 | 0.27 | 0.07 | 0.22 |
| 114 | 12.53 | Si 79% | 0.26 | 0.38 | 0.01 | 0.22 |
| 115 | 12.69 | Si 80% | 0.34 | 0.70 | 0.22 | 0.42 |
| 116 | 12.91 | Si 70% | 0.25 | 0.13 | −0.04 | 0.11 |
| 117 | 13.04 | Si 81% | 0.37 | 0.61 | 0.11 | 0.36 |
| 118 | 13.22 | Si 86% | 0.24 | 0.53 | 0.05 | 0.27 |
| 119 | 13.26 | Si 66% | 0.30 | 0.14 | −0.02 | 0.14 |
| 120 | 13.47 | Si 81% | 0.25 | 0.37 | 0.10 | 0.24 |
| 121 | 13.55 | Si 73% | 0.33 | 0.12 | 0.05 | 0.17 |
| 122 | 13.71 | Si 82% | 0.35 | 0.42 | 0.10 | 0.29 |
| 123 | 14.20 | Si 82% | 0.28 | 0.63 | 0.19 | 0.37 |
| 124 | 14.50 | Si 89% | 0.37 | 0.43 | 0.13 | 0.31 |
| 125 | 14.55 | Si 88% | 0.27 | 0.47 | 0.08 | 0.27 |
| 126 | 14.90 | Si 82% | 0.35 | 0.54 | 0.08 | 0.32 |
| 127 | 15.17 | Si 82% | 0.33 | 0.41 | 0.07 | 0.27 |
| 128 | 15.26 | Si 83% | 0.31 | 0.32 | 0.10 | 0.24 |
| 129 | 15.40 | Si 83% | 0.35 | 0.57 | 0.14 | 0.35 |
| 130 | 19.47 | Si 78% | 0.96 | 0.13 | 0.01 | 0.37 |
| 131 | 21.09 | Si 72% | 0.36 | 0.48 | 0.18 | 0.34 |
| 132 | 22.73 | Si 73% | 0.62 | 0.70 | 0.11 | 0.48 |
| 133 | 29.55 | O 72% | 0.37 | 0.38 | 0.02 | 0.26 |
| 134 | 29.66 | O 78% | 0.13 | 0.52 | 0.01 | 0.22 |
| 135 | 30.70 | O 83% | 0.36 | −0.08 | −0.09 | 0.06 |

Over the whole mesh, with the branches numbered by frequency at each wave vector:

| Branch | Range (THz) | Mean γ | Its standard deviation | Heat capacity at 300 K (k) | Mostly |
| --- | --- | --- | --- | --- | --- |
| 1 | 0.09 to 1.01 | 1.71 | 0.92 | 0.994 | Se 72% |
| 2 | 0.17 to 1.13 | 1.49 | 0.84 | 0.999 | Se 71% |
| 3 | 0.26 to 1.15 | 1.38 | 0.78 | 0.998 | Se 69% |
| 4 | 0.49 to 1.25 | 1.39 | 0.63 | 0.998 | Se 68% |
| 5 | 0.58 to 1.27 | 1.38 | 0.62 | 0.998 | Se 69% |
| 6 | 0.71 to 1.32 | 1.35 | 0.65 | 0.998 | Se 68% |
| 7 | 0.76 to 1.34 | 1.34 | 0.68 | 0.997 | Se 67% |
| 8 | 0.80 to 1.38 | 1.29 | 0.61 | 0.997 | Se 67% |
| 9 | 0.85 to 1.42 | 1.18 | 0.58 | 0.997 | Se 67% |
| 10 | 0.90 to 1.45 | 1.21 | 0.56 | 0.997 | Se 68% |
| 11 | 1.05 to 1.48 | 1.20 | 0.60 | 0.996 | Se 68% |
| 12 | 1.09 to 1.51 | 1.18 | 0.59 | 0.996 | Se 69% |
| 13 | 1.13 to 1.57 | 1.03 | 0.49 | 0.996 | Se 69% |
| 14 | 1.19 to 1.58 | 0.98 | 0.23 | 0.996 | Se 69% |
| 15 | 1.24 to 1.63 | 0.92 | 0.22 | 0.995 | Se 70% |
| 16 | 1.31 to 1.66 | 0.87 | 0.24 | 0.995 | Se 70% |
| 17 | 1.35 to 1.69 | 0.81 | 0.25 | 0.995 | Se 70% |
| 18 | 1.46 to 1.73 | 0.64 | 0.21 | 0.994 | Se 69% |
| 19 | 1.53 to 1.76 | 0.58 | 0.26 | 0.994 | Se 71% |
| 20 | 1.65 to 1.82 | 0.69 | 0.25 | 0.993 | Se 75% |
| 21 | 1.76 to 1.88 | 0.70 | 0.17 | 0.993 | Se 76% |
| 22 | 1.81 to 1.95 | 0.72 | 0.13 | 0.992 | Se 78% |
| 23 | 1.85 to 1.98 | 0.65 | 0.20 | 0.992 | Se 77% |
| 24 | 1.88 to 2.03 | 0.70 | 0.22 | 0.992 | Se 77% |
| 25 | 1.94 to 2.08 | 0.63 | 0.23 | 0.991 | Se 76% |
| 26 | 1.97 to 2.15 | 0.63 | 0.27 | 0.991 | Se 78% |
| 27 | 1.99 to 2.17 | 0.57 | 0.31 | 0.991 | Se 77% |
| 28 | 2.02 to 2.20 | 0.67 | 0.25 | 0.990 | Se 80% |
| 29 | 2.08 to 2.24 | 0.74 | 0.16 | 0.990 | Se 82% |
| 30 | 2.12 to 2.28 | 0.72 | 0.13 | 0.990 | Se 84% |
| 31 | 2.18 to 2.37 | 0.84 | 0.18 | 0.989 | Se 87% |
| 32 | 2.22 to 2.42 | 0.76 | 0.11 | 0.989 | Se 87% |
| 33 | 2.25 to 2.45 | 0.77 | 0.07 | 0.988 | Se 86% |
| 34 | 2.31 to 2.48 | 0.83 | 0.10 | 0.988 | Se 87% |
| 35 | 2.37 to 2.50 | 0.78 | 0.11 | 0.988 | Se 87% |
| 36 | 2.41 to 2.55 | 0.75 | 0.14 | 0.987 | Se 86% |
| 37 | 2.46 to 2.57 | 0.74 | 0.11 | 0.987 | Se 86% |
| 38 | 2.51 to 2.59 | 0.75 | 0.10 | 0.986 | Se 87% |
| 39 | 2.57 to 2.64 | 0.68 | 0.13 | 0.986 | Se 86% |
| 40 | 2.62 to 2.70 | 0.45 | 0.13 | 0.985 | Se 83% |
| 41 | 2.66 to 2.73 | 0.47 | 0.13 | 0.985 | Se 83% |
| 42 | 2.69 to 2.78 | 0.60 | 0.13 | 0.984 | Se 84% |
| 43 | 2.76 to 2.83 | 0.59 | 0.09 | 0.983 | Se 84% |
| 44 | 2.81 to 2.89 | 0.58 | 0.09 | 0.983 | Se 85% |
| 45 | 2.87 to 2.94 | 0.56 | 0.08 | 0.982 | Se 86% |
| 46 | 2.90 to 2.98 | 0.64 | 0.13 | 0.982 | Se 86% |
| 47 | 2.96 to 3.03 | 0.55 | 0.11 | 0.981 | Se 81% |
| 48 | 3.02 to 3.12 | 0.57 | 0.15 | 0.980 | Se 85% |
| 49 | 3.04 to 3.18 | 0.58 | 0.10 | 0.980 | Se 83% |
| 50 | 3.08 to 3.26 | 0.63 | 0.22 | 0.979 | Se 81% |
| 51 | 3.24 to 3.34 | 0.65 | 0.33 | 0.977 | Se 84% |
| 52 | 3.29 to 3.40 | 0.44 | 0.11 | 0.976 | Se 85% |
| 53 | 3.41 to 3.56 | 0.34 | 0.06 | 0.975 | Se 78% |
| 54 | 3.46 to 3.60 | 0.25 | 0.09 | 0.974 | Se 79% |
| 55 | 3.56 to 3.69 | 0.26 | 0.10 | 0.972 | Se 73% |
| 56 | 3.66 to 3.74 | 0.23 | 0.08 | 0.971 | Se 73% |
| 57 | 3.86 to 3.94 | 0.28 | 0.04 | 0.968 | Se 76% |
| 58 | 3.94 to 4.03 | 0.32 | 0.04 | 0.967 | Se 79% |
| 59 | 3.99 to 4.12 | 0.36 | 0.10 | 0.966 | Se 85% |
| 60 | 4.02 to 4.16 | 0.22 | 0.03 | 0.965 | Se 81% |
| 61 | 4.05 to 4.27 | 0.25 | 0.02 | 0.964 | Se 75% |
| 62 | 4.31 to 4.46 | 0.13 | 0.02 | 0.960 | Se 80% |
| 63 | 4.47 to 4.59 | 0.16 | 0.03 | 0.958 | Se 74% |
| 64 | 4.57 to 4.84 | 0.15 | 0.04 | 0.954 | Se 78% |
| 65 | 4.73 to 4.89 | 0.18 | 0.02 | 0.952 | Se 80% |
| 66 | 4.90 to 5.04 | 0.30 | 0.07 | 0.949 | Se 53% |
| 67 | 5.02 to 5.20 | 0.22 | 0.04 | 0.946 | Se 73% |
| 68 | 5.20 to 5.24 | 0.12 | 0.05 | 0.944 | Se 87% |
| 69 | 5.26 to 5.32 | 0.16 | 0.02 | 0.942 | Se 89% |
| 70 | 5.33 to 5.57 | 0.38 | 0.07 | 0.938 | Se 83% |
| 71 | 5.58 to 5.63 | 0.37 | 0.03 | 0.935 | Se 94% |
| 72 | 5.73 to 5.85 | 0.34 | 0.04 | 0.931 | Se 85% |
| 73 | 5.85 to 6.01 | 0.33 | 0.05 | 0.929 | Se 88% |
| 74 | 6.02 to 6.17 | 0.43 | 0.08 | 0.925 | Se 87% |
| 75 | 6.08 to 6.35 | 0.43 | 0.06 | 0.923 | Se 92% |
| 76 | 6.28 to 6.37 | 0.41 | 0.03 | 0.919 | Se 75% |
| 77 | 6.29 to 6.38 | 0.40 | 0.03 | 0.919 | Se 69% |
| 78 | 6.33 to 6.40 | 0.40 | 0.02 | 0.918 | Se 76% |
| 79 | 6.41 to 6.45 | 0.32 | 0.05 | 0.916 | Se 86% |
| 80 | 6.45 to 6.48 | 0.37 | 0.03 | 0.916 | Se 91% |
| 81 | 6.49 to 6.60 | 0.30 | 0.01 | 0.914 | Se 93% |
| 82 | 6.61 to 6.70 | 0.42 | 0.09 | 0.910 | Se 84% |
| 83 | 6.70 to 6.76 | 0.42 | 0.06 | 0.909 | Se 80% |
| 84 | 6.76 to 6.83 | 0.52 | 0.07 | 0.907 | Se 61% |
| 85 | 6.81 to 6.89 | 0.45 | 0.01 | 0.905 | Se 67% |
| 86 | 6.92 to 6.99 | 0.46 | 0.07 | 0.903 | Se 56% |
| 87 | 6.96 to 7.07 | 0.50 | 0.06 | 0.902 | Se 58% |
| 88 | 7.06 to 7.14 | 0.48 | 0.12 | 0.899 | Se 62% |
| 89 | 7.12 to 7.19 | 0.49 | 0.09 | 0.898 | Se 70% |
| 90 | 7.18 to 7.21 | 0.26 | 0.06 | 0.897 | Se 95% |
| 91 | 7.19 to 7.29 | 0.48 | 0.07 | 0.895 | Se 71% |
| 92 | 7.25 to 7.35 | 0.53 | 0.05 | 0.893 | Se 67% |
| 93 | 7.30 to 7.52 | 0.53 | 0.16 | 0.889 | Se 53% |
| 94 | 7.47 to 7.63 | 0.55 | 0.03 | 0.886 | Se 53% |
| 95 | 7.60 to 7.88 | 0.35 | 0.11 | 0.881 | Se 50% |
| 96 | 7.75 to 7.94 | 0.35 | 0.04 | 0.879 | Se 52% |
| 97 | 7.77 to 7.96 | 0.33 | 0.03 | 0.878 | Se 53% |
| 98 | 7.79 to 7.99 | 0.39 | 0.02 | 0.877 | Se 52% |
| 99 | 7.85 to 8.06 | 0.39 | 0.03 | 0.876 | Se 52% |
| 100 | 7.95 to 8.13 | 0.38 | 0.03 | 0.874 | Se 52% |
| 101 | 7.99 to 8.27 | 0.30 | 0.07 | 0.871 | Se 40% |
| 102 | 8.55 to 8.58 | 0.05 | 0.05 | 0.857 | O 75% |
| 103 | 8.62 to 9.05 | 0.08 | 0.04 | 0.850 | O 52% |
| 104 | 8.93 to 9.08 | 0.25 | 0.02 | 0.843 | Si 44% |
| 105 | 9.22 to 9.44 | 0.23 | 0.03 | 0.833 | O 43% |
| 106 | 9.48 to 9.67 | 0.32 | 0.00 | 0.825 | O 55% |
| 107 | 10.81 to 11.03 | 0.25 | 0.01 | 0.780 | Si 80% |
| 108 | 10.89 to 11.05 | 0.23 | 0.01 | 0.778 | Si 81% |
| 109 | 11.25 to 11.57 | 0.41 | 0.12 | 0.763 | Si 44% |
| 110 | 11.39 to 11.57 | 0.33 | 0.17 | 0.760 | Si 61% |
| 111 | 11.75 to 12.22 | 0.31 | 0.05 | 0.740 | Si 64% |
| 112 | 12.05 to 12.35 | 0.32 | 0.06 | 0.735 | Si 75% |
| 113 | 12.20 to 12.48 | 0.26 | 0.02 | 0.730 | Si 78% |
| 114 | 12.43 to 12.68 | 0.26 | 0.05 | 0.723 | Si 79% |
| 115 | 12.52 to 12.89 | 0.27 | 0.05 | 0.720 | Si 80% |
| 116 | 12.57 to 13.05 | 0.25 | 0.04 | 0.716 | Si 79% |
| 117 | 12.78 to 13.19 | 0.29 | 0.07 | 0.710 | Si 78% |
| 118 | 13.17 to 13.38 | 0.29 | 0.06 | 0.696 | Si 81% |
| 119 | 13.26 to 13.58 | 0.30 | 0.07 | 0.689 | Si 83% |
| 120 | 13.43 to 13.83 | 0.24 | 0.03 | 0.683 | Si 81% |
| 121 | 13.52 to 13.96 | 0.22 | 0.03 | 0.678 | Si 82% |
| 122 | 13.72 to 14.17 | 0.30 | 0.03 | 0.669 | Si 83% |
| 123 | 14.18 to 14.29 | 0.32 | 0.04 | 0.661 | Si 84% |
| 124 | 14.32 to 14.50 | 0.30 | 0.02 | 0.654 | Si 86% |
| 125 | 14.42 to 14.55 | 0.31 | 0.03 | 0.651 | Si 86% |
| 126 | 14.53 to 14.93 | 0.28 | 0.03 | 0.640 | Si 82% |
| 127 | 14.78 to 15.25 | 0.28 | 0.03 | 0.633 | Si 82% |
| 128 | 14.90 to 15.34 | 0.31 | 0.03 | 0.628 | Si 82% |
| 129 | 14.91 to 15.43 | 0.31 | 0.03 | 0.624 | Si 80% |
| 130 | 19.47 to 20.80 | 0.40 | 0.02 | 0.454 | Si 75% |
| 131 | 21.01 to 21.10 | 0.34 | 0.00 | 0.419 | Si 73% |
| 132 | 21.20 to 22.73 | 0.46 | 0.01 | 0.386 | Si 72% |
| 133 | 29.56 to 29.86 | 0.22 | 0.01 | 0.197 | O 76% |
| 134 | 29.66 to 30.23 | 0.18 | 0.03 | 0.192 | O 76% |
| 135 | 30.62 to 31.03 | 0.11 | 0.03 | 0.179 | O 79% |

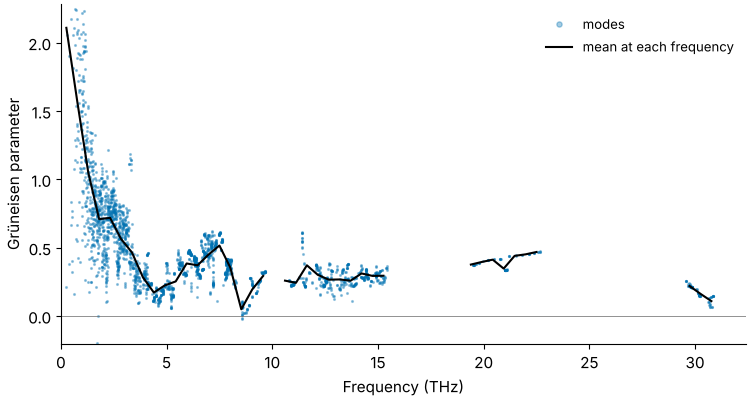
The volume Grüneisen parameters of 2,500 modes of F1-12 picked at random from the mesh, of which 17 lie outside the plot. A positive one softens as the crystal swells. Modes with a negative one hold 0.3% of the heat capacity at 300 K.

#### Expansion to first order

Warming at a fixed cell builds up a thermal pressure, positive in compression, whose slope with temperature is Σ c·γᵢ/V over the modes, where c is a mode's heat capacity. Letting the cell yield turns that into α = S·Σ c·γ/V. At 300 K, Cv = 2.6404 k per atom and V = 26.581 Å³ per atom, so Cv/V = 1.3715 MPa/K.

| Direction | γ, weighted by heat capacity | Thermal pressure's slope (MPa/K) | α (10⁻⁶/K) |
| --- | --- | --- | --- |
| xx | 0.612 | 0.840 | 20.45 |
| yy | 0.576 | 0.791 | −0.83 |
| zz | 0.446 | 0.611 | 19.70 |
| yz | 0.101 | 0.138 | −5.07 |
| xz | −0.014 | −0.019 | −2.24 |
| xy | 0.010 | 0.014 | 1.84 |

The first three add up to a volume coefficient of 39.3×10⁻⁶/K, and the shears are engineering strains. The tensor's principal values are −1.2, 19.0, 21.5×10⁻⁶/K. Zero-point motion alone swells the static cell by 0.31% in volume. The heat capacity at constant pressure adds T·V·α·C·α, which is 0.0161 k per atom at 300 K.

| T (K) | γ = αBV/Cv | α along a (10⁻⁶/K) | along b | along c | α volume | Volume over the static one (%) | Cp (J/(K mol of atoms)) |
| --- | --- | --- | --- | --- | --- | --- | --- |
| 30 | 1.108 | 9.46 | −2.29 | 13.32 | 20.29 | 0.334 | 4.712 |
| 40 | 0.943 | 12.30 | −2.82 | 14.76 | 24.31 | 0.356 | 6.636 |
| 50 | 0.840 | 14.24 | −3.06 | 15.59 | 27.04 | 0.382 | 8.295 |
| 75 | 0.691 | 16.85 | −2.99 | 16.71 | 31.23 | 0.455 | 11.646 |
| 100 | 0.612 | 18.06 | −2.58 | 17.29 | 33.68 | 0.537 | 14.184 |
| 125 | 0.564 | 18.74 | −2.14 | 17.64 | 35.29 | 0.623 | 16.134 |
| 150 | 0.533 | 19.18 | −1.75 | 17.84 | 36.43 | 0.713 | 17.649 |
| 200 | 0.495 | 19.77 | −1.19 | 18.04 | 37.89 | 0.899 | 19.782 |
| 250 | 0.474 | 20.16 | −0.85 | 18.10 | 38.76 | 1.091 | 21.157 |
| 300 | 0.461 | 20.45 | −0.63 | 18.10 | 39.32 | 1.286 | 22.088 |
| 350 | 0.452 | 20.67 | −0.50 | 18.09 | 39.70 | 1.484 | 22.746 |
| 400 | 0.446 | 20.83 | −0.41 | 18.06 | 39.96 | 1.683 | 23.229 |
| 450 | 0.442 | 20.96 | −0.34 | 18.04 | 40.15 | 1.883 | 23.595 |
| 500 | 0.438 | 21.06 | −0.30 | 18.02 | 40.30 | 2.084 | 23.879 |
| 600 | 0.434 | 21.20 | −0.24 | 17.98 | 40.49 | 2.488 | 24.290 |
| 700 | 0.431 | 21.29 | −0.21 | 17.95 | 40.61 | 2.894 | 24.572 |
| 800 | 0.429 | 21.36 | −0.19 | 17.93 | 40.69 | 3.300 | 24.779 |
| 900 | 0.428 | 21.40 | −0.17 | 17.92 | 40.75 | 3.708 | 24.940 |
| 1000 | 0.427 | 21.44 | −0.16 | 17.90 | 40.79 | 4.115 | 25.071 |

Under 30 K the mesh is too coarse for the few modes that count.

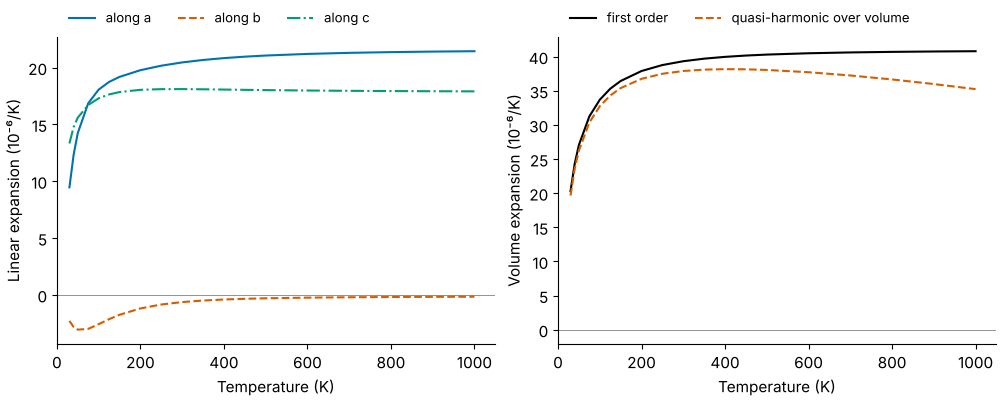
The coefficients of thermal expansion of F1-12, along the conventional cell's axes to first order (left) and of its volume (right). The quasi-harmonic curve ends where its least free energy leaves the volumes in the fit, or at 1,000 K.

#### The quasi-harmonic approximation over volume

At each of these volumes the cell's shape and the atoms were relaxed in the static potential, and the phonons were calculated again. Energies are in meV per atom, the static one being measured from the static minimum.

| Change (%) | Volume (Å³/atom) | Static energy | Static pressure (GPa) | Lowest mode (THz) | Mean (THz) | Phonons' free energy at 0 K | 300 K | 600 K | 900 K | In the fit |
| --- | --- | --- | --- | --- | --- | --- | --- | --- | --- | --- |
| −3.5 | 25.650 | 1.86 | 0.683 | 0.10 | 6.738 | 41.80 | −15.04 | −146.69 | −317.04 | yes |
| −2.0 | 26.049 | 0.58 | 0.360 | 0.09 | 6.714 | 41.65 | −15.61 | −147.79 | −318.68 | yes |
| −1.0 | 26.315 | 0.14 | 0.170 | 0.10 | 6.699 | 41.56 | −15.98 | −148.49 | −319.72 | yes |
| 0.0 | 26.581 | 0.00 | 0.000 | 0.09 | 6.685 | 41.47 | −16.33 | −149.17 | −320.73 | yes |
| 1.0 | 26.847 | 0.13 | −0.152 | 0.09 | 6.673 | 41.39 | −16.65 | −149.80 | −321.67 | yes |
| 2.0 | 27.112 | 0.49 | −0.287 | 0.09 | 6.661 | 41.32 | −16.97 | −150.41 | −322.58 | yes |
| 3.5 | 27.511 | 1.43 | −0.460 | 0.09 | 6.646 | 41.23 | −17.40 | −151.26 | −323.85 | yes |
| 5.0 | 27.910 | 2.76 | −0.601 | 0.05 | 6.634 | 41.15 | −17.76 | −151.95 | −324.86 | yes |
| 7.0 | 28.441 | 4.99 | −0.738 | 0.11i | 6.621 | 41.07 | −18.25 | −152.89 | −326.27 | no |
| 9.5 | 29.106 | 8.28 | −0.830 | 0.17i | 6.612 | 41.02 | −18.67 | −153.72 | −327.50 | no |

Modes that are imaginary or under 0.1 THz are left out of the sums, and take their entropy with them. So the fit uses the longest run of volumes round the static one in which a real lowest mode keeps a third of its frequency, the share that is left out changes by under 0.05%, the cell relaxed, and the results lie on smooth curves.

The static energy is fitted by a third-order Birch–Murnaghan curve, which gives the calculated pressures within 0.01 GPa, and the phonons' free energy by a parabola, which misses it at 300 K by at most 0.015 meV per atom. Their sum F is least at the equilibrium volume. There B = V·∂²F/∂V², α = (∂s/∂V)/B with s the entropy, and Cp = Cv + T·V·B·α².

| T (K) | Volume (Å³/atom) | B (GPa) | α volume (10⁻⁶/K) | The same to first order | Cp (J/(K mol of atoms)) |
| --- | --- | --- | --- | --- | --- |
| 0 | 26.6615 | 16.0 | 0.0 | 0.0 | 0.000 |
| 50 | 26.6813 | 15.9 | 26.2 | 27.0 | 8.304 |
| 75 | 26.7005 | 15.8 | 30.3 | 31.2 | 11.654 |
| 100 | 26.7214 | 15.7 | 32.7 | 33.7 | 14.190 |
| 125 | 26.7440 | 15.7 | 34.3 | 35.3 | 16.138 |
| 150 | 26.7671 | 15.6 | 35.4 | 36.4 | 17.650 |
| 200 | 26.8157 | 15.5 | 36.7 | 37.9 | 19.777 |
| 250 | 26.8654 | 15.3 | 37.5 | 38.8 | 21.145 |
| 300 | 26.9162 | 15.2 | 37.9 | 39.3 | 22.068 |
| 350 | 26.9671 | 15.1 | 38.1 | 39.7 | 22.718 |
| 400 | 27.0185 | 15.0 | 38.2 | 40.0 | 23.192 |
| 450 | 27.0704 | 14.9 | 38.1 | 40.2 | 23.548 |
| 500 | 27.1218 | 14.8 | 38.0 | 40.3 | 23.822 |
| 600 | 27.2246 | 14.6 | 37.7 | 40.5 | 24.210 |
| 700 | 27.3269 | 14.4 | 37.2 | 40.6 | 24.466 |
| 800 | 27.4285 | 14.3 | 36.7 | 40.7 | 24.645 |
| 900 | 27.5280 | 14.2 | 36.0 | 40.7 | 24.776 |
| 1000 | 27.6262 | 14.1 | 35.2 | 40.8 | 24.873 |

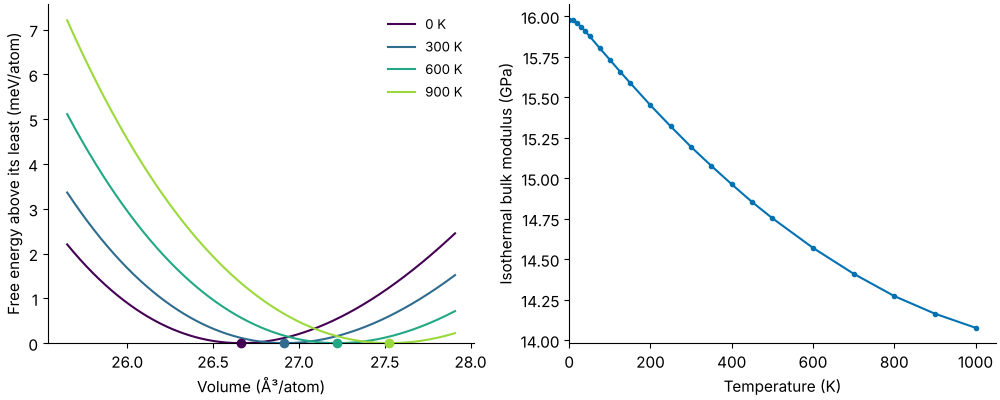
The fitted quasi-harmonic free energy of F1-12 against volume, each curve measured from its own lowest value, with a dot on each minimum that lies inside the range (left). The bulk modulus is the curvature at the minimum (right).

#### Error bars

The first-order calculation was repeated with a supercell of 675 atoms, a mesh of 12×4×4 and strains of ±1.0%. Its lowest mode is 0.10 THz. At 300 K the two runs give the following.

| Run | α along a (10⁻⁶/K) | along b | along c | α volume | γ = αBV/Cv | Static B (GPa) | Cp (J/(K mol of atoms)) | Entropy (J/(K mol of atoms)) |
| --- | --- | --- | --- | --- | --- | --- | --- | --- |
| Main | 20.45 | −0.63 | 18.10 | 39.32 | 0.46 | 16.07 | 22.09 | 33.90 |
| Repeated | 20.02 | −0.70 | 17.85 | 38.78 | 0.46 | 16.10 | 22.09 | 33.91 |

The fit over volume was repeated without an outer volume.

| Fit | B (GPa) | α volume (10⁻⁶/K) |
| --- | --- | --- |
| All volumes | 15.19 | 37.89 |
| Without the smallest | 15.29 | 37.84 |
| Without the largest | 15.05 | 38.98 |

| Value | Source | Arithmetic | Change |
| --- | --- | --- | --- |
| Volume expansion, first order (10⁻⁶/K) | supercell, mesh and strain | 38.78 − 39.32 | −0.54 |
| Volume expansion, first order (10⁻⁶/K) | the two theories | 37.89 − 39.32 | −1.43 |
| Volume expansion, quasi-harmonic over volume (10⁻⁶/K) | the two theories | 39.32 − 37.89 | 1.43 |
| Volume expansion, quasi-harmonic over volume (10⁻⁶/K) | the fit's range | 38.98 − 37.89 | 1.09 |
| Grüneisen parameter, αBV/Cv | supercell, mesh and strain | 0.46 − 0.46 | 0.00 |
| Grüneisen parameter, αBV/Cv | the two theories | −1.43 × 0.0117, which is BV/Cv in 10⁶ K | −0.02 |
| Cp (J/(K mol of atoms)) | supercell, mesh and strain | 22.09 − 22.09 | 0.00 |
| Cp (J/(K mol of atoms)) | the expansion's bar | 2 × 1.53/41.65 × 0.13, which is Cp − Cv; 41.65 is the sum of the principal expansions without their signs | 0.01 |
| Vibrational entropy (J/(K mol of atoms)) | supercell, mesh and strain | 33.91 − 33.90 | 0.01 |
| Static bulk modulus (GPa) | supercell, mesh and strain | 16.10 − 16.07 | 0.03 |
| Bulk modulus, quasi-harmonic over volume (GPa) | the fit's range | 15.05 − 15.19 | −0.14 |

A value's bar is the root of the sum of the squares of its changes, and at least one in the last place that is printed.

### The polymorph's values

| At 300 K | Value | Error bar | The bar covers |
| --- | --- | --- | --- |
| Volume expansion, first order (10⁻⁶/K) | 39.3 | ±1.5 | supercell, mesh and strain; the two theories |
| Volume expansion, quasi-harmonic over volume (10⁻⁶/K) | 37.9 | ±1.8 | the two theories; the fit's range |
| Grüneisen parameter, αBV/Cv | 0.46 | ±0.02 | supercell, mesh and strain; the two theories |
| Cp (J/(K mol of atoms)) | 22.09 | ±0.01 | supercell, mesh and strain; the expansion's bar |
| Vibrational entropy (J/(K mol of atoms)) | 33.90 | ±0.01 | supercell, mesh and strain |
| Static bulk modulus (GPa) | 16.1 | ±0.1 | supercell, mesh and strain |
| Bulk modulus, quasi-harmonic over volume (GPa) | 15.2 | ±0.1 | the fit's range |
| Cp (J/(g K)) | 0.316 | ±0.001 | supercell, mesh and strain; the expansion's bar |
| Debye temperature of the hot limit, from the mean square frequency (K) | 550 | not calculated | nothing |

The linear expansion of F1-12 at 300 K, to first order and in 10⁻⁶/K, is:

| Run | Along a | Along b | Along c | Least principal value | Middle | Greatest |
| --- | --- | --- | --- | --- | --- | --- |
| Main | 20.5 | −0.6 | 18.1 | −1.2 | 19.0 | 21.5 |
| Repeated with other settings | 20.0 | −0.7 | 17.9 | −1.1 | 18.8 | 21.2 |

No bar covers anharmonicity beyond the quasi-harmonic level or the functional's error. No separate long-range electric term is added to the phonons, so the splitting of longitudinal from transverse optical modes is missing at Γ and rough near it. Values above room temperature assume that the phase survives.

## Thermal conductivity of the lattice of polymorph F1-12

The phonons here are calculated in the learned interatomic potential that was used for the structure search.

Phonons carry heat in two ways. Each mode travels as a particle until it is scattered, which gives κ = Σ c·v·v·τ/V from its heat capacity c, group velocity v and lifetime τ. Where branches lie closer together than their widths, heat also passes between them like a wave. That second part, the coherence, comes from the terms of the Green–Kubo formula that join two different branches at one wave vector, each weighted by a Lorentzian of their difference in frequency with the sum of their widths. It is negligible in simple crystals, but its share grows with temperature, and it can dominate in large or soft cells. Both need the modes' widths, and so the cubic part of the energy.

### Polymorph F1-12

The structure (45 atoms in the primitive cell) is at rest in the potential, and its harmonic constants come from a supercell of 1665 atoms.

#### How anharmonic it is

Six supercells were drawn at each temperature from the harmonic phonons' own distribution of displacements, with zero-point motion and without modes under 0.3 THz. The measure is the rms of the force that the harmonic constants miss, over the rms of the whole force. The test's supercell is smaller than the phonons', and has harmonic constants of its own. Perturbation theory is taken here to be rough where that passes 0.4.

| T (K) | All atoms | O | Si | Se | Sn |
| --- | --- | --- | --- | --- | --- |
| 100 | 0.164 | 0.179 | 0.171 | 0.148 | 0.142 |
| 300 | 0.206 | 0.222 | 0.200 | 0.206 | 0.208 |
| 600 | 0.254 | 0.237 | 0.256 | 0.254 | 0.265 |

#### Third-order force constants

Each atom of the primitive cell was moved by ±0.03 Å along each axis, together with each atom within 6.45 Å of it, in a supercell of 135 atoms. That took 67,932 supercells. From the force F on a third atom, Φ = −[F(+,+) − F(+,−) − F(−,+) + F(−,−)]/(4h²), where h is the step. The constants were kept for the 40,317 ordered sets of three atoms, the first in the primitive cell, that all lie within that range of one another. They should not depend on the order of the three, and averaging over the orders changed them by 0.31%. They should also sum to zero over any one atom, since moving the whole crystal costs nothing. The cut-off breaks that rule slightly, and restoring it changed them by 0.40%.

#### Widths

A mode decays into two others, or merges with one, at a rate given by the golden rule, and its width is that rate over 2π. The sum runs over a mesh of 90 wave vectors, of which 46 are distinct, with tetrahedra for the conservation of energy. Natural isotopes add a width that doesn't depend on temperature. Widths here are full widths in THz, and a lifetime is τ = 1/(2π × width). These are the optical modes at Γ. The rule fails for a mode that is wider than its frequency, and overstates the isotopes' width in a flat branch. No separate long-range electric term is added to the phonons, so the splitting of longitudinal from transverse optical modes is missing at Γ and rough near it.

| Mode | THz | Width at 100 K | 300 K | 600 K | From isotopes | Lifetime at 300 K (ps) |
| --- | --- | --- | --- | --- | --- | --- |
| 4 | 0.76 | 0.0022 | 0.0070 | 0.0142 | 0.0000 | 22.5 |
| 5 | 0.79 | 0.0027 | 0.0087 | 0.0175 | 0.0000 | 18.2 |
| 6 | 0.82 | 0.0032 | 0.0102 | 0.0205 | 0.0001 | 15.6 |
| 7 | 0.85 | 0.0039 | 0.0122 | 0.0247 | 0.0001 | 12.9 |
| 8 | 0.95 | 0.0027 | 0.0086 | 0.0173 | 0.0001 | 18.2 |
| 9 | 0.97 | 0.0031 | 0.0101 | 0.0204 | 0.0001 | 15.6 |
| 10 | 1.04 | 0.0038 | 0.0120 | 0.0243 | 0.0001 | 13.1 |
| 11 | 1.05 | 0.0029 | 0.0091 | 0.0183 | 0.0001 | 17.3 |
| 12 | 1.11 | 0.0036 | 0.0113 | 0.0227 | 0.0001 | 13.9 |
| 13 | 1.15 | 0.0044 | 0.0137 | 0.0274 | 0.0001 | 11.5 |
| 14 | 1.18 | 0.0044 | 0.0138 | 0.0278 | 0.0002 | 11.4 |
| 15 | 1.29 | 0.0042 | 0.0136 | 0.0275 | 0.0002 | 11.5 |
| 16 | 1.32 | 0.0046 | 0.0147 | 0.0296 | 0.0003 | 10.6 |
| 17 | 1.34 | 0.0042 | 0.0137 | 0.0277 | 0.0003 | 11.4 |
| 18 | 1.47 | 0.0046 | 0.0155 | 0.0315 | 0.0003 | 10.1 |
| 19 | 1.64 | 0.0053 | 0.0189 | 0.0387 | 0.0006 | 8.19 |
| 20 | 1.83 | 0.0050 | 0.0167 | 0.0339 | 0.0012 | 8.89 |
| 21 | 1.85 | 0.0035 | 0.0129 | 0.0265 | 0.0009 | 11.5 |
| 22 | 1.92 | 0.0047 | 0.0151 | 0.0305 | 0.0023 | 9.14 |
| 23 | 1.94 | 0.0045 | 0.0150 | 0.0305 | 0.0006 | 10.2 |
| 24 | 1.98 | 0.0047 | 0.0158 | 0.0322 | 0.0008 | 9.58 |
| 25 | 2.04 | 0.0048 | 0.0156 | 0.0316 | 0.0028 | 8.66 |
| 26 | 2.09 | 0.0061 | 0.0193 | 0.0389 | 0.0007 | 7.96 |
| 27 | 2.15 | 0.0075 | 0.0236 | 0.0477 | 0.0038 | 5.80 |
| 28 | 2.17 | 0.0037 | 0.0125 | 0.0253 | 0.0018 | 11.2 |
| 29 | 2.22 | 0.0063 | 0.0203 | 0.0410 | 0.0030 | 6.83 |
| 30 | 2.24 | 0.0082 | 0.0263 | 0.0530 | 0.0058 | 4.96 |
| 31 | 2.35 | 0.0067 | 0.0214 | 0.0430 | 0.0081 | 5.40 |
| 32 | 2.41 | 0.0072 | 0.0227 | 0.0457 | 0.0036 | 6.05 |
| 33 | 2.44 | 0.0066 | 0.0207 | 0.0416 | 0.0037 | 6.53 |
| 34 | 2.49 | 0.0070 | 0.0219 | 0.0441 | 0.0034 | 6.29 |
| 35 | 2.51 | 0.0086 | 0.0262 | 0.0525 | 0.0026 | 5.52 |
| 36 | 2.52 | 0.0076 | 0.0258 | 0.0526 | 0.0015 | 5.83 |
| 37 | 2.53 | 0.0072 | 0.0232 | 0.0470 | 0.0019 | 6.33 |
| 38 | 2.58 | 0.0070 | 0.0224 | 0.0453 | 0.0011 | 6.76 |
| 39 | 2.59 | 0.0092 | 0.0286 | 0.0576 | 0.0045 | 4.81 |
| 40 | 2.65 | 0.0074 | 0.0233 | 0.0470 | 0.0011 | 6.51 |
| 41 | 2.69 | 0.0076 | 0.0241 | 0.0486 | 0.0033 | 5.82 |
| 42 | 2.75 | 0.0065 | 0.0203 | 0.0409 | 0.0028 | 6.89 |
| 43 | 2.78 | 0.0080 | 0.0251 | 0.0504 | 0.0032 | 5.63 |
| 44 | 2.80 | 0.0059 | 0.0186 | 0.0374 | 0.0025 | 7.56 |
| 45 | 2.87 | 0.0108 | 0.0336 | 0.0675 | 0.0044 | 4.19 |
| 46 | 2.93 | 0.0100 | 0.0314 | 0.0636 | 0.0043 | 4.46 |
| 47 | 2.94 | 0.0107 | 0.0341 | 0.0688 | 0.0024 | 4.36 |
| 48 | 3.03 | 0.0054 | 0.0173 | 0.0350 | 0.0023 | 8.10 |
| 49 | 3.05 | 0.0112 | 0.0350 | 0.0704 | 0.0055 | 3.94 |
| 50 | 3.08 | 0.0117 | 0.0356 | 0.0715 | 0.0032 | 4.10 |
| 51 | 3.31 | 0.0116 | 0.0350 | 0.0704 | 0.0238 | 2.71 |
| 52 | 3.36 | 0.0127 | 0.0382 | 0.0766 | 0.0169 | 2.89 |
| 53 | 3.54 | 0.0147 | 0.0443 | 0.0887 | 0.0032 | 3.35 |
| 54 | 3.60 | 0.0112 | 0.0343 | 0.0690 | 0.0010 | 4.51 |
| 55 | 3.67 | 0.0101 | 0.0321 | 0.0647 | 0.0005 | 4.88 |
| 56 | 3.70 | 0.0069 | 0.0298 | 0.0629 | 0.0031 | 4.84 |
| 57 | 3.88 | 0.0107 | 0.0333 | 0.0674 | 0.0015 | 4.57 |
| 58 | 3.96 | 0.0061 | 0.0190 | 0.0383 | 0.0034 | 7.09 |
| 59 | 3.99 | 0.0073 | 0.0228 | 0.0462 | 0.0024 | 6.31 |
| 60 | 4.02 | 0.0069 | 0.0213 | 0.0429 | 0.0073 | 5.57 |
| 61 | 4.05 | 0.0097 | 0.0315 | 0.0641 | 0.0030 | 4.61 |
| 62 | 4.35 | 0.0158 | 0.0478 | 0.0959 | 0.0014 | 3.24 |
| 63 | 4.54 | 0.0118 | 0.0367 | 0.0740 | 0.0026 | 4.04 |
| 64 | 4.57 | 0.0106 | 0.0410 | 0.0857 | 0.0043 | 3.51 |
| 65 | 4.79 | 0.0088 | 0.0315 | 0.0653 | 0.0033 | 4.57 |
| 66 | 5.04 | 0.0149 | 0.0456 | 0.0920 | 0.0050 | 3.14 |
| 67 | 5.09 | 0.0120 | 0.0383 | 0.0775 | 0.0217 | 2.65 |
| 68 | 5.22 | 0.0100 | 0.0331 | 0.0677 | 0.0117 | 3.55 |
| 69 | 5.29 | 0.0103 | 0.0327 | 0.0663 | 0.0056 | 4.16 |
| 70 | 5.54 | 0.0107 | 0.0332 | 0.0670 | 0.0431 | 2.08 |
| 71 | 5.60 | 0.0109 | 0.0343 | 0.0691 | 0.0402 | 2.14 |
| 72 | 5.74 | 0.0070 | 0.0236 | 0.0484 | 0.0598 | 1.91 |
| 73 | 5.91 | 0.0096 | 0.0314 | 0.0648 | 0.0024 | 4.71 |
| 74 | 6.03 | 0.0165 | 0.0485 | 0.0971 | 0.0595 | 1.47 |
| 75 | 6.08 | 0.0181 | 0.0531 | 0.1064 | 0.0004 | 2.97 |
| 76 | 6.28 | 0.0193 | 0.0654 | 0.1330 | 0.0836 | 1.07 |
| 77 | 6.29 | 0.0158 | 0.0519 | 0.1052 | 0.0132 | 2.44 |
| 78 | 6.33 | 0.0120 | 0.0396 | 0.0807 | 0.0277 | 2.37 |
| 79 | 6.45 | 0.0079 | 0.0249 | 0.0505 | 0.0360 | 2.62 |
| 80 | 6.47 | 0.0081 | 0.0266 | 0.0545 | 0.0106 | 4.28 |
| 81 | 6.59 | 0.0079 | 0.0260 | 0.0534 | 0.0406 | 2.39 |
| 82 | 6.61 | 0.0098 | 0.0338 | 0.0705 | 0.0085 | 3.76 |
| 83 | 6.71 | 0.0215 | 0.1158 | 0.2491 | 0.0171 | 1.20 |
| 84 | 6.75 | 0.0156 | 0.0514 | 0.1048 | 0.0183 | 2.28 |
| 85 | 6.81 | 0.0128 | 0.0408 | 0.0829 | 0.0047 | 3.50 |
| 86 | 6.97 | 0.0073 | 0.0235 | 0.0487 | 0.0347 | 2.74 |
| 87 | 6.99 | 0.0134 | 0.0391 | 0.0783 | 0.0124 | 3.09 |
| 88 | 7.12 | 0.0070 | 0.0215 | 0.0436 | 0.0234 | 3.55 |
| 89 | 7.16 | 0.0120 | 0.0356 | 0.0720 | 0.0260 | 2.58 |
| 90 | 7.19 | 0.0065 | 0.0314 | 0.0689 | the rule fails | none |
| 91 | 7.21 | 0.0089 | 0.0381 | 0.0812 | 0.0084 | 3.42 |
| 92 | 7.25 | 0.0110 | 0.0365 | 0.0753 | 0.0298 | 2.40 |
| 93 | 7.50 | 0.0105 | 0.0361 | 0.0756 | 0.1739 | 0.758 |
| 94 | 7.61 | 0.0120 | 0.0340 | 0.0684 | 0.7173 | 0.212 |
| 95 | 7.87 | 0.0208 | 0.0574 | 0.1144 | 0.0839 | 1.13 |
| 96 | 7.89 | 0.0158 | 0.0458 | 0.0923 | 0.0350 | 1.97 |
| 97 | 7.94 | 0.0159 | 0.0448 | 0.0898 | 0.0587 | 1.54 |
| 98 | 7.95 | 0.0221 | 0.0593 | 0.1175 | 0.1942 | 0.628 |
| 99 | 8.05 | 0.0313 | 0.0833 | 0.1647 | 0.0927 | 0.905 |
| 100 | 8.06 | 0.0263 | 0.0700 | 0.1385 | 0.0090 | 2.02 |
| 101 | 8.22 | 0.0136 | 0.0430 | 0.0925 | 0.0053 | 3.29 |
| 102 | 8.57 | 0.0129 | 0.0499 | 0.1057 | 0.0536 | 1.54 |
| 103 | 8.62 | 0.0112 | 0.0405 | 0.0883 | 0.0241 | 2.46 |
| 104 | 8.94 | 0.0090 | 0.0291 | 0.0599 | 0.0096 | 4.12 |
| 105 | 9.44 | 0.0100 | 0.0298 | 0.0602 | 0.0321 | 2.57 |
| 106 | 9.47 | 0.0091 | 0.0286 | 0.0581 | 0.0000 | 5.57 |
| 107 | 10.80 | 0.0636 | 0.1665 | 0.3297 | 0.0026 | 0.941 |
| 108 | 10.89 | 0.0359 | 0.1207 | 0.2467 | 0.1294 | 0.636 |
| 109 | 11.24 | 0.0777 | 0.1864 | 0.3640 | 0.0046 | 0.833 |
| 110 | 11.39 | 0.0510 | 0.1214 | 0.2394 | 0.2529 | 0.425 |
| 111 | 12.21 | 0.0300 | 0.0955 | 0.1933 | 0.2260 | 0.495 |
| 112 | 12.28 | 0.0282 | 0.0899 | 0.1824 | 0.1484 | 0.668 |
| 113 | 12.40 | 0.0218 | 0.0638 | 0.1283 | 0.0104 | 2.15 |
| 114 | 12.53 | 0.0406 | 0.1029 | 0.2025 | 0.0086 | 1.43 |
| 115 | 12.69 | 0.0187 | 0.0496 | 0.0980 | 0.0159 | 2.43 |
| 116 | 12.91 | 0.0265 | 0.0796 | 0.1636 | 0.0083 | 1.81 |
| 117 | 13.04 | 0.0369 | 0.0820 | 0.1584 | 0.0253 | 1.48 |
| 118 | 13.22 | 0.0278 | 0.0757 | 0.1521 | 0.0413 | 1.36 |
| 119 | 13.26 | 0.0476 | 0.1237 | 0.2514 | 0.0026 | 1.26 |
| 120 | 13.47 | 0.0345 | 0.0807 | 0.1571 | 0.0722 | 1.04 |
| 121 | 13.55 | 0.0385 | 0.1036 | 0.2107 | 0.0211 | 1.28 |
| 122 | 13.71 | 0.0156 | 0.0453 | 0.0930 | 0.0011 | 3.43 |
| 123 | 14.20 | 0.0351 | 0.0782 | 0.1501 | 0.4483 | 0.302 |
| 124 | 14.50 | 0.0227 | 0.0484 | 0.0922 | 0.2265 | 0.579 |
| 125 | 14.55 | 0.0191 | 0.0438 | 0.0842 | 0.0438 | 1.82 |
| 126 | 14.90 | 0.0465 | 0.1015 | 0.1972 | 0.3100 | 0.387 |
| 127 | 15.17 | 0.0333 | 0.1036 | 0.2274 | 0.0358 | 1.14 |
| 128 | 15.26 | 0.0231 | 0.0817 | 0.2032 | 0.0294 | 1.43 |
| 129 | 15.40 | 0.0595 | 0.1264 | 0.2402 | 0.0877 | 0.743 |
| 130 | 19.47 | 0.0112 | 0.0358 | 0.0736 | 0.0128 | 3.28 |
| 131 | 21.09 | 0.0696 | 0.1068 | 0.1881 | the rule fails | none |
| 132 | 22.73 | 0.0494 | 0.1164 | 0.2330 | 0.1139 | 0.691 |
| 133 | 29.55 | 0.1275 | 0.3288 | 0.6481 | 0.0068 | 0.474 |
| 134 | 29.66 | 0.0202 | 0.0276 | 0.0452 | 0.0171 | 3.57 |
| 135 | 30.70 | 0.0801 | 0.1916 | 0.3658 | 0.0852 | 0.575 |

Over the whole mesh at 300 K, with the branches numbered by frequency and the means weighted by heat capacity:

| Branch | Mean THz | Heat capacity (kJ/(m³ K)) | Mean speed (km/s) | Mean width (THz) | Particle conductivity (mW/(m K)) |
| --- | --- | --- | --- | --- | --- |
| 1 | 0.67 | 11.1 | 0.991 | 0.0097 | 149.4 |
| 2 | 0.76 | 11.4 | 0.953 | 0.0104 | 154.8 |
| 3 | 0.83 | 11.4 | 0.884 | 0.0113 | 99.8 |
| 4 | 0.90 | 11.5 | 0.835 | 0.0110 | 68.6 |
| 5 | 0.97 | 11.5 | 0.781 | 0.0110 | 54.1 |
| 6 | 1.02 | 11.5 | 0.847 | 0.0114 | 60.6 |
| 7 | 1.07 | 11.5 | 0.739 | 0.0115 | 38.8 |
| 8 | 1.12 | 11.5 | 0.678 | 0.0116 | 35.4 |
| 9 | 1.18 | 11.5 | 0.673 | 0.0123 | 31.9 |
| 10 | 1.22 | 11.5 | 0.794 | 0.0122 | 57.3 |
| 11 | 1.28 | 11.5 | 0.521 | 0.0131 | 15.9 |
| 12 | 1.33 | 11.5 | 0.523 | 0.0140 | 16.3 |
| 13 | 1.38 | 11.5 | 0.678 | 0.0140 | 31.3 |
| 14 | 1.43 | 11.5 | 0.521 | 0.0152 | 15.1 |
| 15 | 1.49 | 11.5 | 0.531 | 0.0152 | 17.7 |
| 16 | 1.54 | 11.5 | 0.632 | 0.0154 | 37.5 |
| 17 | 1.59 | 11.5 | 0.505 | 0.0168 | 17.6 |
| 18 | 1.64 | 11.5 | 0.447 | 0.0168 | 12.2 |
| 19 | 1.70 | 11.5 | 0.330 | 0.0157 | 8.0 |
| 20 | 1.76 | 11.5 | 0.434 | 0.0154 | 38.3 |
| 21 | 1.82 | 11.5 | 0.286 | 0.0160 | 4.5 |
| 22 | 1.88 | 11.5 | 0.355 | 0.0173 | 8.9 |
| 23 | 1.92 | 11.5 | 0.244 | 0.0185 | 2.5 |
| 24 | 1.96 | 11.4 | 0.216 | 0.0193 | 2.0 |
| 25 | 2.01 | 11.4 | 0.263 | 0.0193 | 2.8 |
| 26 | 2.07 | 11.4 | 0.234 | 0.0210 | 2.0 |
| 27 | 2.10 | 11.4 | 0.264 | 0.0209 | 2.7 |
| 28 | 2.13 | 11.4 | 0.249 | 0.0220 | 2.5 |
| 29 | 2.17 | 11.4 | 0.221 | 0.0224 | 1.8 |
| 30 | 2.20 | 11.4 | 0.238 | 0.0235 | 5.1 |
| 31 | 2.26 | 11.4 | 0.230 | 0.0245 | 2.1 |
| 32 | 2.30 | 11.4 | 0.248 | 0.0242 | 2.2 |
| 33 | 2.34 | 11.4 | 0.277 | 0.0232 | 2.7 |
| 34 | 2.38 | 11.4 | 0.250 | 0.0252 | 1.9 |
| 35 | 2.42 | 11.4 | 0.202 | 0.0250 | 1.2 |
| 36 | 2.46 | 11.4 | 0.256 | 0.0259 | 1.8 |
| 37 | 2.51 | 11.4 | 0.190 | 0.0264 | 1.1 |
| 38 | 2.56 | 11.4 | 0.194 | 0.0277 | 1.1 |
| 39 | 2.59 | 11.4 | 0.235 | 0.0266 | 1.8 |
| 40 | 2.66 | 11.4 | 0.179 | 0.0244 | 1.1 |
| 41 | 2.70 | 11.4 | 0.162 | 0.0261 | 0.8 |
| 42 | 2.75 | 11.4 | 0.249 | 0.0254 | 1.8 |
| 43 | 2.80 | 11.4 | 0.211 | 0.0274 | 1.3 |
| 44 | 2.85 | 11.3 | 0.243 | 0.0307 | 1.5 |
| 45 | 2.90 | 11.3 | 0.240 | 0.0299 | 1.5 |
| 46 | 2.94 | 11.3 | 0.229 | 0.0316 | 1.4 |
| 47 | 2.99 | 11.3 | 0.153 | 0.0310 | 0.7 |
| 48 | 3.07 | 11.3 | 0.153 | 0.0336 | 0.6 |
| 49 | 3.11 | 11.3 | 0.435 | 0.0353 | 4.5 |
| 50 | 3.18 | 11.3 | 0.229 | 0.0361 | 1.1 |
| 51 | 3.29 | 11.3 | 0.168 | 0.0383 | 0.7 |
| 52 | 3.35 | 11.3 | 0.230 | 0.0375 | 1.6 |
| 53 | 3.46 | 11.3 | 0.237 | 0.0356 | 1.4 |
| 54 | 3.53 | 11.2 | 0.264 | 0.0329 | 1.6 |
| 55 | 3.62 | 11.2 | 0.280 | 0.0330 | 1.7 |
| 56 | 3.71 | 11.2 | 0.143 | 0.0344 | 0.4 |
| 57 | 3.91 | 11.2 | 0.179 | 0.0409 | 0.7 |
| 58 | 3.99 | 11.2 | 0.167 | 0.0351 | 0.6 |
| 59 | 4.06 | 11.1 | 0.127 | 0.0416 | 0.3 |
| 60 | 4.10 | 11.1 | 0.155 | 0.0365 | 0.5 |
| 61 | 4.18 | 11.1 | 0.207 | 0.0376 | 0.9 |
| 62 | 4.38 | 11.1 | 0.289 | 0.0451 | 2.2 |
| 63 | 4.52 | 11.1 | 0.329 | 0.0463 | 2.3 |
| 64 | 4.70 | 11.0 | 0.393 | 0.0436 | 2.7 |
| 65 | 4.80 | 11.0 | 0.176 | 0.0442 | 0.5 |
| 66 | 4.97 | 11.0 | 0.205 | 0.0493 | 0.6 |
| 67 | 5.10 | 10.9 | 0.474 | 0.0443 | 5.9 |
| 68 | 5.21 | 10.9 | 0.078 | 0.1061 | 0.1 |
| 69 | 5.29 | 10.9 | 0.056 | 0.0796 | 0.0 |
| 70 | 5.47 | 10.8 | 0.397 | 0.0481 | 3.0 |
| 71 | 5.61 | 10.8 | 0.068 | 0.1076 | 0.0 |
| 72 | 5.79 | 10.8 | 0.104 | 0.0942 | 0.2 |
| 73 | 5.90 | 10.7 | 0.245 | 0.0852 | 1.8 |
| 74 | 6.08 | 10.7 | 0.259 | 0.0723 | 2.1 |
| 75 | 6.15 | 10.7 | 0.098 | 0.0861 | 0.1 |
| 76 | 6.32 | 10.6 | 0.090 | 0.0880 | 0.1 |
| 77 | 6.34 | 10.6 | 0.084 | 0.1165 | 0.0 |
| 78 | 6.36 | 10.6 | 0.099 | 0.0987 | 0.1 |
| 79 | 6.43 | 10.6 | 0.087 | 0.0809 | 0.1 |
| 80 | 6.46 | 10.6 | 0.048 | 0.1264 | 0.0 |
| 81 | 6.54 | 10.5 | 0.105 | 0.0599 | 0.1 |
| 82 | 6.67 | 10.5 | 0.088 | 0.2504 | 0.2 |
| 83 | 6.72 | 10.5 | 0.060 | 0.1630 | 0.0 |
| 84 | 6.79 | 10.5 | 0.101 | 0.0877 | 0.1 |
| 85 | 6.86 | 10.5 | 0.075 | 0.1445 | 0.0 |
| 86 | 6.94 | 10.4 | 0.085 | 0.1005 | 0.1 |
| 87 | 7.00 | 10.4 | 0.144 | 0.0661 | 0.3 |
| 88 | 7.09 | 10.4 | 0.124 | 0.0729 | 0.2 |
| 89 | 7.15 | 10.4 | 0.131 | 0.0846 | 0.2 |
| 90 | 7.19 | 10.3 | 0.021 | the rule fails | 0.0 |
| 91 | 7.26 | 10.3 | 0.126 | 0.1213 | 0.1 |
| 92 | 7.31 | 10.3 | 0.151 | 0.1020 | 0.3 |
| 93 | 7.46 | 10.3 | 0.490 | 0.1917 | 10.7 |
| 94 | 7.57 | 10.2 | 0.046 | 0.3584 | 0.0 |
| 95 | 7.75 | 10.2 | 0.219 | 0.1235 | 0.5 |
| 96 | 7.82 | 10.1 | 0.175 | 0.1106 | 0.2 |
| 97 | 7.85 | 10.1 | 0.177 | 0.1068 | 0.3 |
| 98 | 7.90 | 10.1 | 0.169 | 0.1386 | 0.2 |
| 99 | 7.95 | 10.1 | 0.269 | 0.1341 | 0.9 |
| 100 | 8.00 | 10.1 | 0.169 | 0.1672 | 0.3 |
| 101 | 8.11 | 10.0 | 0.236 | 0.1422 | 1.4 |
| 102 | 8.57 | 9.9 | 0.038 | 0.1494 | 0.0 |
| 103 | 8.80 | 9.8 | 0.395 | 0.0677 | 1.8 |
| 104 | 9.02 | 9.7 | 0.145 | 0.0858 | 0.2 |
| 105 | 9.35 | 9.6 | 0.202 | 0.0590 | 0.6 |
| 106 | 9.58 | 9.5 | 0.183 | 0.0549 | 0.4 |
| 107 | 10.93 | 9.0 | 0.209 | 0.1988 | 0.2 |
| 108 | 10.97 | 9.0 | 0.148 | 0.1739 | 0.1 |
| 109 | 11.42 | 8.8 | 0.302 | 0.1656 | 0.4 |
| 110 | 11.49 | 8.8 | 0.155 | 0.2424 | 0.1 |
| 111 | 12.06 | 8.5 | 0.409 | 0.1427 | 1.7 |
| 112 | 12.21 | 8.5 | 0.429 | 0.1572 | 4.2 |
| 113 | 12.33 | 8.4 | 0.250 | 0.1430 | 0.3 |
| 114 | 12.52 | 8.3 | 0.304 | 0.1402 | 0.8 |
| 115 | 12.62 | 8.3 | 0.398 | 0.1800 | 2.2 |
| 116 | 12.72 | 8.3 | 0.472 | 0.2059 | 1.8 |
| 117 | 12.89 | 8.2 | 0.331 | 0.2963 | 1.2 |
| 118 | 13.27 | 8.0 | 0.328 | 0.1409 | 0.6 |
| 119 | 13.45 | 8.0 | 0.320 | 0.1493 | 0.4 |
| 120 | 13.62 | 7.9 | 0.382 | 0.1328 | 0.6 |
| 121 | 13.77 | 7.8 | 0.503 | 0.1371 | 1.2 |
| 122 | 14.00 | 7.7 | 0.456 | 0.1181 | 1.4 |
| 123 | 14.22 | 7.6 | 0.279 | 0.2554 | 0.4 |
| 124 | 14.42 | 7.5 | 0.298 | 0.1975 | 0.3 |
| 125 | 14.48 | 7.5 | 0.255 | 0.1968 | 0.2 |
| 126 | 14.77 | 7.4 | 0.421 | 0.2187 | 1.3 |
| 127 | 14.98 | 7.3 | 0.500 | 0.1486 | 1.1 |
| 128 | 15.11 | 7.2 | 0.405 | 0.1575 | 0.9 |
| 129 | 15.22 | 7.2 | 0.486 | 0.1413 | 1.2 |
| 130 | 19.98 | 5.2 | 1.171 | 0.2269 | 2.3 |
| 131 | 21.05 | 4.8 | 0.077 | the rule fails | 0.0 |
| 132 | 22.10 | 4.5 | 1.383 | 0.4404 | 1.8 |
| 133 | 29.77 | 2.3 | 0.274 | 0.3859 | 0.1 |
| 134 | 30.03 | 2.2 | 0.551 | 0.3402 | 0.3 |
| 135 | 30.76 | 2.1 | 0.553 | 0.2315 | 0.2 |

The heat capacity comes to 1.37 MJ/(m³ K), and the last column to 1.11 W/(m K). The mean mode moves at 0.31 km/s and has a width of 0.085 THz, against a mean spacing between branches of 31.03/135 = 0.23 THz. Weighted by the particle conductivity, the median speed is 1.26 km/s, the median lifetime 18 ps and the median mean free path 22 nm.

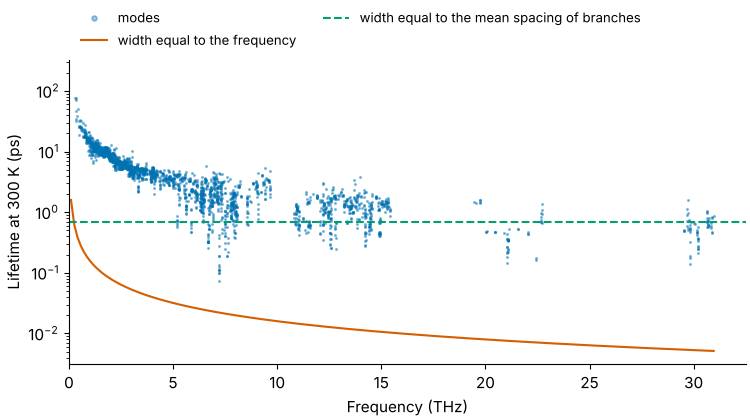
The lifetimes at 300 K of 2,500 modes of F1-12, picked at random from the mesh's distinct wave vectors. Modes below the dashed line overlap their neighbours, as do some above it where branches crowd. Below the solid line a mode would hardly oscillate, and none of those drawn lies there. The short lifetimes in flat branches from 7.2 THz up are probably artefacts of the rule for isotopes, which fails there.

#### The conductivity

Conductivities are in W/(m K). x, y and z are the Cartesian axes in which the conventional cell's unit vectors are a = (1.000, 0.000, 0.000), b = (−0.144, 0.990, −0.003), c = (−0.026, −0.419, 0.908).

| T (K) | xx | yy | zz | yz | xz | xy | Mean as particles | Mean between branches | Mean in total | Width ÷ frequency, capped at 100%, mean by heat capacity |
| --- | --- | --- | --- | --- | --- | --- | --- | --- | --- | --- |
| 50 | 8.596 | 8.160 | 3.116 | 3.203 | −0.222 | −0.295 | 6.596 | 0.028 | 6.624 | 0.1% |
| 100 | 4.324 | 4.034 | 1.495 | 1.581 | −0.097 | −0.120 | 3.219 | 0.066 | 3.284 | 0.3% |
| 150 | 3.010 | 2.749 | 1.008 | 1.074 | −0.062 | −0.076 | 2.161 | 0.095 | 2.256 | 0.4% |
| 200 | 2.357 | 2.130 | 0.775 | 0.828 | −0.046 | −0.055 | 1.635 | 0.119 | 1.754 | 0.5% |
| 300 | 1.696 | 1.534 | 0.550 | 0.591 | −0.030 | −0.035 | 1.106 | 0.154 | 1.260 | 0.8% |
| 400 | 1.357 | 1.249 | 0.443 | 0.478 | −0.022 | −0.025 | 0.838 | 0.178 | 1.016 | 1.1% |
| 500 | 1.149 | 1.084 | 0.381 | 0.412 | −0.017 | −0.020 | 0.674 | 0.197 | 0.871 | 1.3% |
| 600 | 1.009 | 0.977 | 0.341 | 0.369 | −0.014 | −0.016 | 0.564 | 0.211 | 0.776 | 1.6% |
| 750 | 0.868 | 0.874 | 0.303 | 0.327 | −0.011 | −0.013 | 0.454 | 0.228 | 0.682 | 2.0% |
| 900 | 0.772 | 0.808 | 0.280 | 0.300 | −0.009 | −0.011 | 0.379 | 0.241 | 0.620 | 2.4% |

At 300 K the principal values are 0.273, 1.68 and 1.83, and the terms between branches give 12% of the mean. From 300 to 600 K the mean goes as T to the power −0.70, where particles with a classical heat capacity would give −1. The value at 50 K hangs on few modes, and is the least sure.

With the heat capacity C, the mean conductivity gives the diffusivity κ/C, which sets how fast a change of temperature spreads, and the effusivity √(κC), which sets how much heat a surface takes up.

| T (K) | κ (W/(m K)) | C (MJ/(m³ K)) | Diffusivity (mm²/s) | Effusivity (W √s/(m² K)) |
| --- | --- | --- | --- | --- |
| 100 | 3.28 | 0.884 | 3.72 | 1700 |
| 300 | 1.26 | 1.37 | 0.919 | 1310 |
| 600 | 0.776 | 1.50 | 0.518 | 1080 |

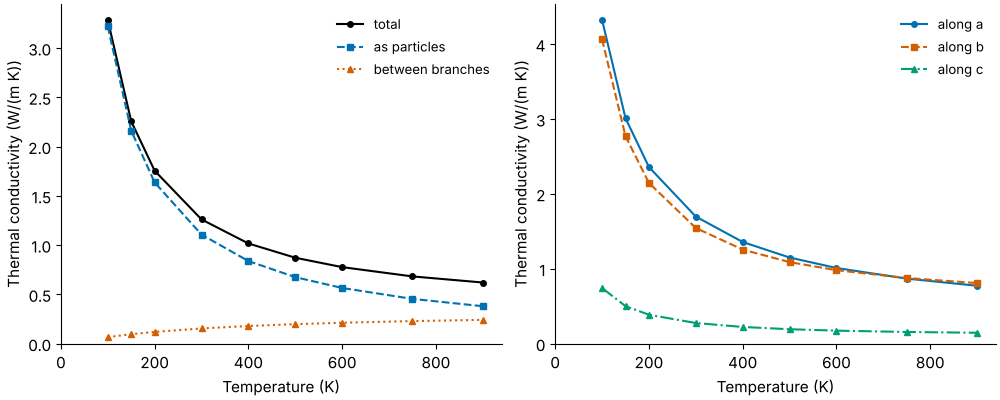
The lattice's thermal conductivity of F1-12, from the first run (on a mesh, with Lorentzian lines), as the mean over directions with its two parts (left), and in total along the conventional cell's axes (right).

#### Which phonons carry it

| Frequency (THz) | Particle conductivity at 300 K (mW/(m K)) |
| --- | --- |
| 0.00 to 1.55 | 896.5 |
| 1.55 to 3.10 | 128.5 |
| 3.10 to 4.65 | 18.1 |
| 4.65 to 6.19 | 16.7 |
| 6.19 to 7.74 | 12.7 |
| 7.74 to 9.29 | 6.1 |
| 9.29 to 10.84 | 0.7 |
| 10.84 to 12.39 | 6.7 |
| 12.39 to 13.94 | 9.6 |
| 13.94 to 15.49 | 6.1 |
| 15.49 to 17.03 | 0.0 |
| 17.03 to 18.58 | 0.0 |
| 18.58 to 20.13 | 1.5 |
| 20.13 to 21.68 | 1.8 |
| 21.68 to 23.23 | 0.8 |
| 23.23 to 24.78 | 0.0 |
| 24.78 to 26.33 | 0.0 |
| 26.33 to 27.87 | 0.0 |
| 27.87 to 29.42 | 0.0 |
| 29.42 to 30.97 | 0.5 |

| Mean free path up to (nm) | Share of the particle conductivity |
| --- | --- |
| 0.48 | 0.4% |
| 0.96 | 1.6% |
| 1.9 | 5.0% |
| 3.9 | 10.5% |
| 7.7 | 18.3% |
| 15 | 36.5% |
| 31 | 59.8% |
| 62 | 76.3% |
| 124 | 91.3% |

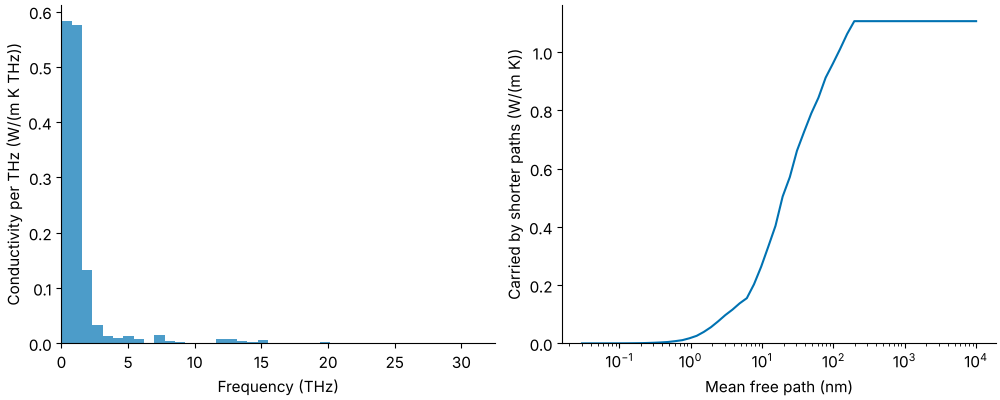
Which phonons of F1-12 carry the particle part of the conductivity at 300 K, by frequency (left) and accumulated over mean free path (right). Half of it comes from under 0.9 THz, and half from paths shorter than 22 nm.

Walls a distance L apart add a rate of about v/L to each mode. This is the mean conductivity with them, taking the terms between branches as unchanged, beside that of an isotopically pure crystal.

| T (K) | Large crystal | L = 10 nm | L = 30 nm | L = 100 nm | L = 1,000 nm | No isotopes |
| --- | --- | --- | --- | --- | --- | --- |
| 100 | 3.28 | 0.580 | 1.08 | 1.80 | 2.93 | 3.47 |
| 300 | 1.26 | 0.541 | 0.765 | 0.995 | 1.22 | 1.30 |
| 600 | 0.776 | 0.486 | 0.598 | 0.694 | 0.765 | 0.787 |

#### Convergence

At 300 K, as means over directions in W/(m K):

| Run | Wave vectors | Range of the constants (Å) | As particles | Between branches | Total |
| --- | --- | --- | --- | --- | --- |
| Main | 90 | 6.45 | 1.106 | 0.154 | 1.260 |
| Coarser mesh | 48 | 6.45 | 0.878 | 0.151 | 1.029 |
| Coarser mesh and shorter range | 48 | 5.28 | 1.003 | 0.144 | 1.147 |

The runs' differences give an error bar on the mean at 300 K. Where the finer mesh gives more, what a mesh misses is taken to go as its spacing.

| Source | Arithmetic | Change (W/(m K)) |
| --- | --- | --- |
| Mesh, carried on to an endless one | (1.260 − 1.029)/(∛(90/48) − 1) | 0.991 |
| Range of the constants | 1.147 − 1.029 | 0.118 |

The root of the sum of their squares is 0.998 W/(m K).

A finite mesh misses the longest sound waves, and relaxation times treat collisions that keep the crystal momentum as if they resisted the flow. Both tend to make the value too low, and leaving out four-phonon scattering and defects makes it too high.

### The polymorph's values

At 300 K the mean is 1.3 ± 1.0 W/(m K). That bar is the mean's alone, and covers the mesh and the range of the third-order constants, but those constants weren't tested against DFT for F1-12. It doesn't cover the harmonic supercell's size, four-phonon scattering, the shift of frequencies with temperature or defects, which may matter more.

At 300 K F1-12 conducts 1.70, 1.54 and 0.275 W/(m K) along its conventional axes a, b and c. Half of its particle part comes from mean free paths under 22 nm, and grains of 30 nm would bring the mean down to 0.765 W/(m K).

In F1-12 a coarser mesh changes the value at 300 K by −18%, so it isn't converged to better than that. No separate long-range electric term is added to the phonons, so the splitting of longitudinal from transverse optical modes is missing at Γ and rough near it. The values are for a perfect crystal, and assume that the phase survives at each temperature.



Further known sources of error: the mesh of k-points or wave vectors.

## Inelastic neutron scattering of polymorph F1-12

The phonons here are calculated in the learned interatomic potential that was used for the structure search.

A neutron that creates a phonon loses that phonon's energy, so the scattering at each momentum transfer Q maps the spectrum. For one mode of angular frequency ω and eigenvector e, the strength is |Σ b·exp(−Q·U·Q/2)·(Q·e)/√m|²·(n + 1)·ħ/(2ω). Σ runs over the primitive cell's N atoms, b is the natural element's coherent scattering length in pymatgen's table, U the atom's mean square displacement, m its mass and n the mode's occupation. The dynamical matrix is taken at Q with the atoms' positions in its phases, so e already holds the phase factor through which the atoms interfere. S(Q, E) is the sum of the strengths in an energy bin, averaged over the directions of Q, and divided by N and by the bin's width. Modes under 0.1 THz are left out.

### Polymorph F1-12

The phonons are the learned potential's, from a supercell of 1665 atoms. In each of 40 shells of Q, 0.25 1/Å thick, 100 vectors were drawn at random. The table gives S(Q, E) in thousandths of fm² per meV and atom, averaged over ranges of Q in 1/Å. Empty rows are skipped. Below the optical modes the scattering comes from few of the vectors, and is the least sure. Warming fills the low modes, but its thermal factor also weakens every one-phonon line, so the warm spectrum can lie under the cold one at high energies.

| Energy (meV) | 20 K, Q 0 to 2 | 20 K, Q 2 to 4 | 20 K, Q 4 to 6 | 20 K, Q 6 to 8 | 20 K, Q 8 to 10 | 300 K, Q 2 to 10 |
| --- | --- | --- | --- | --- | --- | --- |
| 0.0 to 2.6 | 3.2 | 44.2 | 125.2 | 208.7 | 361.4 | 777.8 |
| 2.6 to 5.2 | 11.1 | 94.7 | 239.8 | 416.5 | 658.2 | 892.7 |
| 5.2 to 7.9 | 7.7 | 78.9 | 190.5 | 333.0 | 508.1 | 486.7 |
| 7.9 to 10.5 | 7.9 | 70.3 | 168.2 | 302.1 | 458.7 | 325.8 |
| 10.5 to 13.1 | 5.1 | 45.2 | 110.5 | 199.3 | 299.3 | 181.9 |
| 13.1 to 15.7 | 2.0 | 20.2 | 48.8 | 89.5 | 134.1 | 73.2 |
| 15.7 to 18.3 | 1.2 | 15.0 | 35.8 | 66.8 | 108.6 | 49.8 |
| 18.3 to 20.9 | 0.8 | 10.0 | 26.1 | 45.5 | 73.8 | 32.4 |
| 20.9 to 23.6 | 1.0 | 9.3 | 23.8 | 42.6 | 65.6 | 26.2 |
| 23.6 to 26.2 | 1.1 | 8.2 | 21.9 | 39.7 | 62.2 | 22.3 |
| 26.2 to 28.8 | 2.4 | 13.9 | 36.3 | 69.8 | 105.8 | 36.3 |
| 28.8 to 31.4 | 1.7 | 8.4 | 23.4 | 44.5 | 68.6 | 22.2 |
| 31.4 to 34.0 | 1.7 | 6.9 | 20.3 | 37.0 | 58.1 | 17.6 |
| 34.0 to 36.6 | 0.8 | 4.1 | 11.8 | 20.2 | 30.2 | 10.3 |
| 36.6 to 39.3 | 0.9 | 3.7 | 12.3 | 19.9 | 29.7 | 10.1 |
| 39.3 to 41.9 | 0.3 | 1.5 | 4.3 | 7.2 | 11.3 | 3.3 |
| 44.5 to 47.1 | 0.4 | 1.6 | 5.2 | 9.0 | 12.0 | 4.0 |
| 47.1 to 49.7 | 0.5 | 2.2 | 7.1 | 11.3 | 18.2 | 5.2 |
| 49.7 to 52.3 | 0.6 | 3.0 | 9.7 | 16.9 | 23.4 | 7.6 |
| 52.3 to 55.0 | 0.4 | 1.6 | 5.1 | 8.9 | 12.4 | 3.9 |
| 55.0 to 57.6 | 0.4 | 1.9 | 6.1 | 11.1 | 15.5 | 4.7 |
| 57.6 to 60.2 | 0.5 | 2.0 | 6.6 | 11.7 | 15.9 | 4.9 |
| 60.2 to 62.8 | 0.3 | 1.4 | 4.5 | 8.0 | 11.6 | 3.2 |
| 62.8 to 65.4 | 0.1 | 0.6 | 2.0 | 3.3 | 4.9 | 1.4 |
| 78.5 to 81.1 | 0.0 | 0.2 | 0.4 | 0.9 | 1.2 | 0.3 |
| 81.1 to 83.7 | 0.0 | 0.3 | 0.6 | 1.2 | 1.6 | 0.5 |
| 83.7 to 86.4 | 0.0 | 0.2 | 0.5 | 0.8 | 1.2 | 0.3 |
| 86.4 to 89.0 | 0.1 | 0.9 | 1.7 | 3.4 | 4.8 | 1.3 |
| 89.0 to 91.6 | 0.0 | 0.2 | 0.3 | 0.9 | 1.1 | 0.3 |
| 91.6 to 94.2 | 0.1 | 0.4 | 0.7 | 1.6 | 2.3 | 0.6 |
| 120.4 to 123.0 | 0.0 | 0.3 | 0.6 | 1.4 | 1.7 | 0.5 |
| 123.0 to 125.6 | 0.2 | 1.6 | 2.7 | 6.0 | 7.4 | 2.3 |
| 125.6 to 128.2 | 0.1 | 0.9 | 1.7 | 3.7 | 4.6 | 1.5 |
| 128.2 to 130.8 | 0.0 | 0.0 | 0.0 | 0.0 | 0.0 | 0.0 |

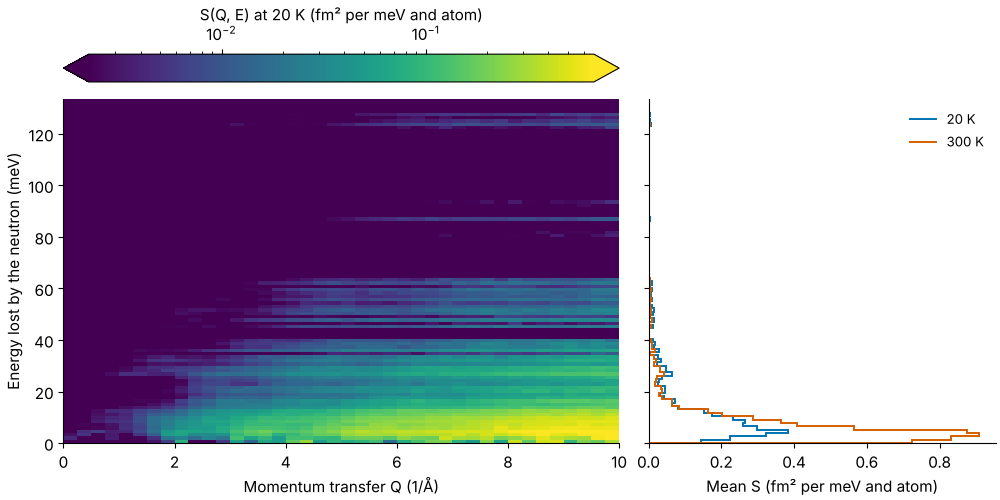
The coherent one-phonon scattering by a powder of F1-12 at 20 K (left, on a logarithmic scale), and its mean over Q from 2 to 10 1/Å at two temperatures (right). The speckle comes from sampling 100 vectors in each shell of Q.

These are the peaks of the mean spectrum at 20 K. A peak is a bin, 1.31 meV wide, that stands over three combined standard errors above the dip between it and any higher one. The search starts after the first bin that lies wholly above 0.1 THz, and at most the ten highest are listed.

| Energy (meV) | THz | S (fm² per meV and atom) | Standard error of S over ten batches of directions |
| --- | --- | --- | --- |
| 4.6 | 1.11 | 0.3830 | ±0.0067 |
| 16.4 | 3.95 | 0.0716 | ±0.0009 |
| 20.3 | 4.90 | 0.0450 | ±0.0005 |
| 26.8 | 6.49 | 0.0644 | ±0.0008 |
| 32.1 | 7.75 | 0.0343 | ±0.0005 |
| 36.0 | 8.70 | 0.0286 | ±0.0006 |
| 45.1 | 10.92 | 0.0117 | ±0.0003 |
| 47.8 | 11.55 | 0.0161 | ±0.0001 |
| 51.7 | 12.50 | 0.0138 | ±0.0002 |
| 55.6 | 13.45 | 0.0105 | ±0.0002 |

### Limits

The bars cover the sampling alone. Incoherent scattering, absorption, scattering by several phonons and the modes' widths are left out, as is which Q and E an instrument can reach. No separate long-range electric term is added to the phonons, so the splitting of longitudinal from transverse optical modes is missing at Γ and rough near it.

## Powder patterns and thermal motion of polymorph F1-12

DFT here is VASP in r²SCAN+rVV10.

The phonons here are calculated in the learned interatomic potential that was used for the structure search.

A powder pattern is how a laboratory would recognise the phase. The lines' places follow from the cell by Bragg's law, λ = 2d sin θ, and their strengths from the structure factor F = Σ f·exp(−2π² g·U·g)·exp(2πi g·r), summed over the atoms. Here g is the reciprocal vector of length 1/d, r an atom's place, U its tensor of mean square displacements, and f its scattering strength. For X-rays f starts at the atomic number and falls with sin θ/λ, and for neutrons it's a fixed length, which doesn't grow with the atomic number. Both come from standard tables for neutral, natural atoms. The wavelength is set to λ = 1.5406 Å (copper Kα₁) throughout.

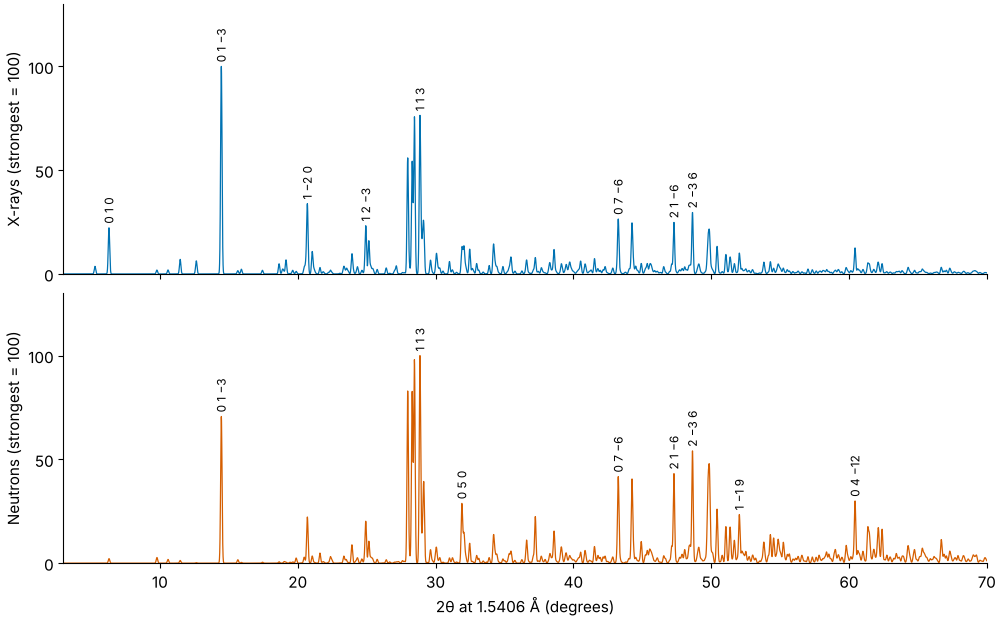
The calculated powder pattern of F1-12, for X-rays (top) and neutrons (bottom). Lines are given a full width of 0.12°, and some strong peaks are labelled, in the conventional cell of F1-12, by the reflection that adds the most at their top.

### Polymorph F1-12

DFT's static cell, in P1, has a = 4.794, b = 15.581 and c = 18.281 Å, with α = 114.2°, β = 91.5° and γ = 98.3°. The thermal strain comes from the learned potential's phonons in twelve strained cells. To first order it is the elastic compliance times Σ E·γ/V, where E is a mode's energy with its zero-point part, γ its Grüneisen tensor and V the volume. At 300 K that gives 0.69%, 0.01% and 0.52% along a, b and c. The cell then has a = 4.827, b = 15.583 and c = 18.376 Å, with α = 114.1°, β = 91.6° and γ = 98.4°, which is 1.3% larger in volume. The fractional coordinates are left as DFT's.

#### Thermal motion

An atom of mass m has U = Σ E·e·e*/(m·ω²), averaged over the mesh's wave vectors and summed over the branches, where E is a mode's energy with its zero-point part and e the atom's part of its eigenvector. These come from the learned potential's harmonic phonons, on a mesh of 16×6×4. A finite mesh misses a little of the longest waves' motion. At 300 K the distinct sites have the following, in Å², with B = 8π²U for the mean.

| Element and Wyckoff letter | x | y | z | Least U | Middle | Greatest | Mean U | B |
| --- | --- | --- | --- | --- | --- | --- | --- | --- |
| O a | 0.5495 | 0.0975 | 0.0705 | 0.0109 | 0.0172 | 0.0281 | 0.0187 | 1.48 |
| O a | 0.6178 | 0.2981 | 0.4118 | 0.0126 | 0.0181 | 0.0251 | 0.0186 | 1.47 |
| O a | 0.0456 | 0.0982 | 0.0025 | 0.0110 | 0.0165 | 0.0293 | 0.0189 | 1.50 |
| Si a | 0.3339 | 0.1652 | 0.0596 | 0.0106 | 0.0111 | 0.0228 | 0.0148 | 1.17 |
| Si a | 0.7507 | 0.0073 | 0.6674 | 0.0116 | 0.0170 | 0.0214 | 0.0167 | 1.32 |
| Si a | 0.7909 | 0.2178 | 0.4186 | 0.0112 | 0.0138 | 0.0212 | 0.0154 | 1.21 |
| Si a | 0.4345 | 0.3738 | 0.4732 | 0.0118 | 0.0137 | 0.0214 | 0.0156 | 1.23 |
| Si a | 0.7653 | 0.0330 | 0.0136 | 0.0102 | 0.0116 | 0.0227 | 0.0148 | 1.17 |
| Si a | 0.8522 | 0.2165 | 0.7410 | 0.0115 | 0.0153 | 0.0213 | 0.0160 | 1.27 |
| Si a | 0.4410 | 0.4049 | 0.8037 | 0.0118 | 0.0154 | 0.0206 | 0.0159 | 1.26 |
| Si a | 0.0406 | 0.5875 | 0.1949 | 0.0116 | 0.0172 | 0.0213 | 0.0167 | 1.32 |
| Si a | 0.1416 | 0.7949 | 0.2587 | 0.0118 | 0.0167 | 0.0204 | 0.0163 | 1.29 |
| Se a | 0.9588 | 0.1350 | 0.2985 | 0.0163 | 0.0173 | 0.0328 | 0.0222 | 1.75 |
| Se a | 0.2044 | 0.2641 | 0.1806 | 0.0161 | 0.0165 | 0.0375 | 0.0234 | 1.84 |
| Se a | 0.7892 | 0.5015 | 0.2539 | 0.0147 | 0.0201 | 0.0322 | 0.0224 | 1.76 |
| Se a | 0.2445 | 0.4404 | 0.3980 | 0.0150 | 0.0187 | 0.0281 | 0.0206 | 1.62 |
| Se a | 0.3475 | 0.6968 | 0.3000 | 0.0149 | 0.0163 | 0.0256 | 0.0189 | 1.50 |
| Se a | 0.8495 | 0.6791 | 0.4662 | 0.0177 | 0.0195 | 0.0306 | 0.0226 | 1.78 |
| Se a | 0.9716 | 0.8881 | 0.3749 | 0.0158 | 0.0202 | 0.0248 | 0.0203 | 1.60 |
| Se a | 0.4729 | 0.9171 | 0.5497 | 0.0157 | 0.0208 | 0.0315 | 0.0227 | 1.79 |
| Se a | 0.5173 | 0.1078 | 0.4510 | 0.0140 | 0.0177 | 0.0300 | 0.0205 | 1.62 |
| Se a | 0.0323 | 0.1125 | 0.6315 | 0.0150 | 0.0168 | 0.0269 | 0.0196 | 1.54 |
| Se a | 0.1281 | 0.2947 | 0.5265 | 0.0146 | 0.0185 | 0.0200 | 0.0177 | 1.40 |
| Se a | 0.6336 | 0.3068 | 0.6930 | 0.0139 | 0.0182 | 0.0227 | 0.0182 | 1.44 |
| Se a | 0.6950 | 0.4876 | 0.5852 | 0.0141 | 0.0198 | 0.0216 | 0.0185 | 1.46 |
| Se a | 0.2712 | 0.4960 | 0.7477 | 0.0142 | 0.0185 | 0.0260 | 0.0196 | 1.54 |
| Se a | 0.3688 | 0.6908 | 0.6368 | 0.0178 | 0.0189 | 0.0308 | 0.0225 | 1.78 |
| Se a | 0.8498 | 0.7224 | 0.8239 | 0.0171 | 0.0190 | 0.0313 | 0.0225 | 1.77 |
| Se a | 0.9331 | 0.9126 | 0.7170 | 0.0154 | 0.0205 | 0.0289 | 0.0216 | 1.70 |
| Se a | 0.5177 | 0.9402 | 0.8921 | 0.0155 | 0.0189 | 0.0252 | 0.0198 | 1.57 |
| Se a | 0.5800 | 0.1118 | 0.7794 | 0.0138 | 0.0172 | 0.0287 | 0.0199 | 1.57 |
| Se a | 0.1577 | 0.3122 | 0.8519 | 0.0146 | 0.0185 | 0.0230 | 0.0187 | 1.48 |
| Se a | 0.5731 | 0.2590 | 0.0052 | 0.0159 | 0.0173 | 0.0297 | 0.0210 | 1.66 |
| Se a | 0.7056 | 0.5042 | 0.9215 | 0.0140 | 0.0203 | 0.0247 | 0.0197 | 1.55 |
| Se a | 0.1954 | 0.4863 | 0.0796 | 0.0156 | 0.0209 | 0.0303 | 0.0223 | 1.76 |
| Se a | 0.3625 | 0.7253 | 0.9917 | 0.0157 | 0.0174 | 0.0302 | 0.0211 | 1.67 |
| Se a | 0.8416 | 0.6851 | 0.1516 | 0.0147 | 0.0165 | 0.0259 | 0.0190 | 1.50 |
| Se a | 0.9197 | 0.9430 | 0.0718 | 0.0136 | 0.0196 | 0.0242 | 0.0191 | 1.51 |
| Se a | 0.3961 | 0.8856 | 0.2046 | 0.0151 | 0.0182 | 0.0348 | 0.0227 | 1.79 |
| Sn a | 0.7282 | 0.9964 | 0.3297 | 0.0114 | 0.0196 | 0.0236 | 0.0182 | 1.44 |
| Sn a | 0.4435 | 0.3866 | 0.1335 | 0.0113 | 0.0210 | 0.0234 | 0.0186 | 1.47 |
| Sn a | 0.0413 | 0.5659 | 0.5165 | 0.0120 | 0.0183 | 0.0235 | 0.0179 | 1.42 |
| Sn a | 0.1497 | 0.8040 | 0.5931 | 0.0117 | 0.0199 | 0.0247 | 0.0188 | 1.48 |
| Sn a | 0.0410 | 0.6047 | 0.8682 | 0.0114 | 0.0187 | 0.0230 | 0.0177 | 1.40 |
| Sn a | 0.1696 | 0.8436 | 0.9483 | 0.0116 | 0.0168 | 0.0223 | 0.0169 | 1.33 |

| T (K) | Mean U of O | Mean U of Si | Mean U of Se | Mean U of Sn |
| --- | --- | --- | --- | --- |
| 0 | 0.0038 | 0.0025 | 0.0024 | 0.0018 |
| 100 | 0.0077 | 0.0061 | 0.0073 | 0.0063 |
| 200 | 0.0130 | 0.0109 | 0.0139 | 0.0121 |
| 300 | 0.0188 | 0.0158 | 0.0206 | 0.0180 |
| 400 | 0.0246 | 0.0208 | 0.0274 | 0.0240 |
| 600 | 0.0364 | 0.0310 | 0.0410 | 0.0359 |
| 900 | 0.0543 | 0.0462 | 0.0614 | 0.0537 |

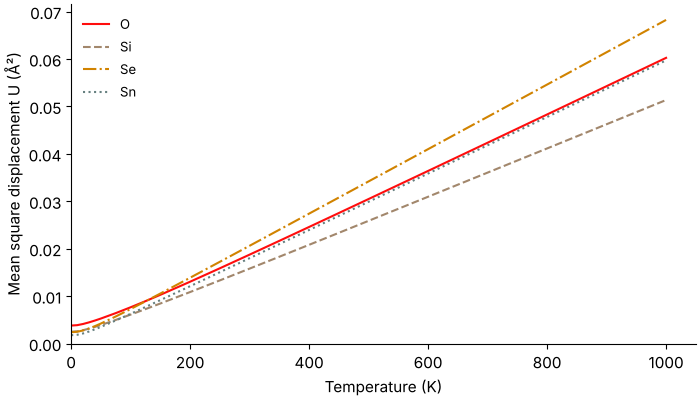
The harmonic mean square displacement along one direction in F1-12, averaged over directions and over each element's atoms. What remains at 0 K is zero-point motion.

#### The strongest X-ray line, worked through

For 0 1 −3, d = 6.1217 Å, so 2θ = 14.46° and sin θ/λ = 0.0817 per Å. Each element's sum is over its atoms in the calculated cell of 45, and holds their phases and thermal factors.

| Element | f (electrons) | Sum, real part | Imaginary part |
| --- | --- | --- | --- |
| O | 7.48 | 2.485 | 0.263 |
| Si | 12.65 | 8.817 | −0.560 |
| Se | 32.22 | 0.144 | −0.923 |
| Sn | 47.41 | 5.905 | 0.206 |

Adding f times each sum gives |F| = 415.5 electrons. The line's strength is |F|² times the number of equivalent reflections, 2, times the Lorentz and polarisation factor (1 + cos²2θ)/(sin²θ·cos θ) = 123.4. Neutrons have the same form without the factor 1 + cos²2θ.

#### Lines

From 2θ = 3.1° to 70°, 360 distinct reflections reach 1% of the strongest for X-rays or for neutrons. These are the 150 strongest. Reflections that overlap are listed apart.

| h k l | d (Å) | 2θ (°) | Equivalents | X-ray F (electrons) | X-ray strength (strongest = 100) | Neutron F (fm) | Neutron strength (strongest = 100) |
| --- | --- | --- | --- | --- | --- | --- | --- |
| 0 0 1 | 16.6970 | 5.29 | 2 | 29.4 | 3.8 | 0.9 | 0.1 |
| 0 1 0 | 14.0136 | 6.30 | 2 | 82.5 | 21.0 | 5.1 | 1.2 |
| 0 2 −1 | 7.7085 | 11.47 | 2 | 88.4 | 7.2 | 9.6 | 1.3 |
| 0 2 0 | 7.0068 | 12.62 | 2 | 60.2 | 2.8 | 2.6 | 0.1 |
| 0 2 −2 | 6.9906 | 12.65 | 2 | 72.7 | 4.0 | 4.0 | 0.2 |
| 0 1 2 | 6.1353 | 14.43 | 2 | 82.9 | 4.0 | 10.6 | 1.0 |
| 0 1 −3 | 6.1217 | 14.46 | 2 | 415.5 | 100.0 | 89.2 | 71.6 |
| 1 0 0 | 4.7537 | 18.65 | 2 | 95.5 | 3.1 | 6.6 | 0.2 |
| 1 −1 1 | 4.6307 | 19.15 | 2 | 146.6 | 7.0 | 9.2 | 0.4 |
| 1 0 1 | 4.4609 | 19.89 | 2 | 65.2 | 1.3 | 22.9 | 2.5 |
| 1 −2 1 | 4.3355 | 20.47 | 2 | 105.7 | 3.2 | 25.3 | 2.9 |
| 1 0 −2 | 4.3123 | 20.58 | 2 | 122.8 | 4.2 | 8.1 | 0.3 |
| 1 −2 0 | 4.2903 | 20.69 | 2 | 278.9 | 21.6 | 55.1 | 13.6 |
| 1 1 0 | 4.2838 | 20.72 | 2 | 231.0 | 14.8 | 48.1 | 10.3 |
| 1 −1 2 | 4.2166 | 21.05 | 2 | 202.9 | 11.0 | 28.5 | 3.5 |
| 1 −2 2 | 4.1083 | 21.61 | 2 | 112.4 | 3.2 | 34.8 | 5.0 |
| 1 0 2 | 3.9707 | 22.37 | 2 | 88.2 | 1.8 | 28.4 | 3.1 |
| 1 2 −1 | 3.8080 | 23.34 | 2 | 60.0 | 0.8 | 27.1 | 2.6 |
| 1 −3 2 | 3.7156 | 23.93 | 2 | 131.2 | 3.5 | 40.5 | 5.5 |
| 1 −2 3 | 3.7147 | 23.94 | 2 | 175.2 | 6.3 | 32.4 | 3.5 |
| 1 2 0 | 3.6535 | 24.34 | 2 | 121.4 | 2.9 | 26.6 | 2.3 |
| −1 2 2 | 3.5782 | 24.86 | 2 | 97.7 | 1.8 | 27.8 | 2.4 |
| 1 2 −3 | 3.5674 | 24.94 | 2 | 353.2 | 23.4 | 80.0 | 19.9 |
| −1 1 3 | 3.5371 | 25.16 | 2 | 298.5 | 16.4 | 59.4 | 10.8 |
| 1 1 2 | 3.5182 | 25.29 | 2 | 142.5 | 3.7 | 29.3 | 2.6 |
| 1 −2 4 | 3.2815 | 27.15 | 2 | 159.4 | 4.0 | 15.0 | 0.6 |
| 1 3 −3 | 3.1863 | 27.98 | 2 | 624.7 | 57.5 | 184.3 | 84.7 |
| 0 4 1 | 3.1732 | 28.10 | 2 | 148.1 | 3.2 | 32.9 | 2.7 |
| −1 2 3 | 3.1505 | 28.30 | 2 | 622.0 | 55.6 | 185.7 | 84.2 |
| 1 −4 3 | 3.1326 | 28.47 | 2 | 740.6 | 77.9 | 203.5 | 100.0 |
| 1 1 3 | 3.0904 | 28.87 | 2 | 734.4 | 74.4 | 206.0 | 99.8 |
| 1 −4 0 | 3.0840 | 28.93 | 2 | 233.8 | 7.5 | 43.3 | 4.4 |
| 1 3 0 | 3.0784 | 28.98 | 2 | 248.0 | 8.4 | 51.1 | 6.1 |
| −1 1 4 | 3.0687 | 29.08 | 2 | 262.8 | 9.4 | 58.2 | 7.9 |
| 0 2 4 | 3.0676 | 29.09 | 2 | 172.4 | 4.0 | 44.3 | 4.6 |
| 0 2 −6 | 3.0608 | 29.15 | 2 | 380.2 | 19.5 | 122.7 | 34.8 |
| 0 3 3 | 3.0126 | 29.63 | 2 | 214.8 | 6.0 | 50.6 | 5.7 |
| 0 5 −4 | 2.9692 | 30.07 | 2 | 269.0 | 9.1 | 51.9 | 5.9 |
| 1 1 −5 | 2.9581 | 30.19 | 2 | 145.6 | 2.7 | 19.6 | 0.8 |
| 1 −4 4 | 2.9467 | 30.31 | 2 | 150.4 | 2.8 | 35.4 | 2.7 |
| 1 −2 5 | 2.8816 | 31.01 | 2 | 228.2 | 6.2 | 34.3 | 2.4 |
| 0 5 0 | 2.8027 | 31.90 | 2 | 313.9 | 11.0 | 117.6 | 27.0 |
| 0 5 −5 | 2.7962 | 31.98 | 2 | 230.8 | 5.9 | 56.8 | 6.3 |
| 1 4 −3 | 2.7886 | 32.07 | 2 | 332.2 | 12.1 | 82.2 | 13.0 |
| 1 3 −5 | 2.7769 | 32.21 | 2 | 149.3 | 2.4 | 30.1 | 1.7 |
| −1 3 3 | 2.7550 | 32.47 | 2 | 288.7 | 8.9 | 67.6 | 8.6 |
| 1 −5 3 | 2.7535 | 32.49 | 2 | 182.3 | 3.6 | 25.9 | 1.3 |
| 1 4 −1 | 2.7396 | 32.66 | 2 | 153.6 | 2.5 | 21.3 | 0.8 |
| 1 2 3 | 2.7135 | 32.98 | 2 | 209.9 | 4.6 | 38.1 | 2.7 |
| 1 4 −4 | 2.7013 | 33.14 | 2 | 134.2 | 1.8 | 36.2 | 2.4 |
| −1 4 2 | 2.6429 | 33.89 | 2 | 207.4 | 4.2 | 39.7 | 2.7 |
| 0 2 5 | 2.6200 | 34.20 | 2 | 312.9 | 9.4 | 68.0 | 7.9 |
| 0 3 4 | 2.6173 | 34.23 | 2 | 159.4 | 2.4 | 52.0 | 4.6 |
| 1 1 −6 | 2.6015 | 34.45 | 2 | 190.8 | 3.4 | 49.5 | 4.1 |
| 0 6 −3 | 2.5695 | 34.89 | 2 | 200.6 | 3.7 | 35.3 | 2.1 |
| 0 6 −4 | 2.5384 | 35.33 | 2 | 140.5 | 1.8 | 38.5 | 2.4 |
| 1 3 −6 | 2.5316 | 35.43 | 2 | 165.3 | 2.4 | 30.4 | 1.5 |
| 0 4 3 | 2.5277 | 35.49 | 2 | 270.7 | 6.5 | 54.6 | 4.8 |
| 0 6 −5 | 2.4537 | 36.59 | 2 | 224.9 | 4.2 | 69.3 | 7.3 |
| 1 −1 6 | 2.4513 | 36.63 | 2 | 186.2 | 2.9 | 55.3 | 4.6 |
| 1 2 4 | 2.4221 | 37.09 | 2 | 149.7 | 1.8 | 46.6 | 3.2 |
| 2 −1 0 | 2.4126 | 37.24 | 2 | 305.9 | 7.4 | 124.2 | 22.6 |
| 1 −6 1 | 2.3485 | 38.29 | 2 | 244.4 | 4.5 | 50.9 | 3.6 |
| 1 2 −7 | 2.3319 | 38.58 | 2 | 159.7 | 1.9 | 43.3 | 2.6 |
| 0 6 −6 | 2.3302 | 38.61 | 2 | 365.4 | 9.8 | 97.4 | 13.0 |
| 0 3 5 | 2.3005 | 39.13 | 2 | 248.4 | 4.4 | 66.9 | 6.0 |
| 0 2 6 | 2.2807 | 39.48 | 2 | 210.6 | 3.1 | 52.4 | 3.6 |
| 1 4 2 | 2.2704 | 39.67 | 2 | 190.2 | 2.5 | 32.2 | 1.4 |
| 2 0 −3 | 2.2656 | 39.75 | 2 | 236.7 | 3.8 | 40.8 | 2.2 |
| 2 −2 3 | 2.2240 | 40.53 | 2 | 308.3 | 6.3 | 64.9 | 5.3 |
| 1 5 −6 | 2.2084 | 40.83 | 2 | 231.1 | 3.5 | 60.1 | 4.5 |
| −1 2 6 | 2.1732 | 41.52 | 2 | 244.6 | 3.7 | 64.9 | 5.1 |
| 1 −6 6 | 2.1718 | 41.55 | 2 | 239.4 | 3.6 | 46.2 | 2.6 |
| −2 2 3 | 2.1518 | 41.95 | 2 | 156.2 | 1.5 | 46.0 | 2.5 |
| −2 3 2 | 2.1416 | 42.16 | 2 | 167.2 | 1.7 | 45.9 | 2.5 |
| 1 1 6 | 2.1345 | 42.31 | 2 | 232.9 | 3.2 | 46.2 | 2.5 |
| 0 7 −6 | 2.0897 | 43.26 | 2 | 676.4 | 26.0 | 191.4 | 41.0 |
| 0 3 6 | 2.0451 | 44.25 | 2 | 666.0 | 24.0 | 191.4 | 39.4 |
| 0 3 −9 | 2.0406 | 44.36 | 2 | 255.2 | 3.5 | 59.8 | 3.8 |
| 0 2 7 | 2.0161 | 44.92 | 2 | 284.6 | 4.2 | 92.3 | 8.9 |
| −2 4 2 | 1.9980 | 45.35 | 2 | 221.7 | 2.5 | 40.4 | 1.7 |
| 0 7 −7 | 1.9973 | 45.37 | 2 | 219.7 | 2.5 | 64.7 | 4.3 |
| 2 −5 0 | 1.9887 | 45.58 | 2 | 256.1 | 3.3 | 55.0 | 3.1 |
| 2 3 0 | 1.9853 | 45.66 | 2 | 229.9 | 2.7 | 48.4 | 2.4 |
| 0 1 8 | 1.9493 | 46.55 | 2 | 235.0 | 2.7 | 50.9 | 2.6 |
| −2 5 1 | 1.9266 | 47.14 | 2 | 314.9 | 4.6 | 89.8 | 7.8 |
| 2 1 −6 | 1.9203 | 47.30 | 2 | 740.9 | 25.5 | 213.9 | 43.9 |
| 2 0 −6 | 1.8994 | 47.85 | 2 | 174.0 | 1.4 | 52.3 | 2.6 |
| 0 7 −8 | 1.8914 | 48.07 | 2 | 169.1 | 1.3 | 57.6 | 3.1 |
| 1 −8 3 | 1.8799 | 48.38 | 2 | 244.0 | 2.6 | 70.7 | 4.6 |
| 2 4 −1 | 1.8759 | 48.49 | 2 | 239.4 | 2.5 | 67.3 | 4.2 |
| 2 −6 1 | 1.8712 | 48.62 | 2 | 240.7 | 2.5 | 63.6 | 3.7 |
| 1 6 1 | 1.8704 | 48.64 | 2 | 195.1 | 1.7 | 56.8 | 3.0 |
| 2 −3 6 | 1.8702 | 48.65 | 2 | 772.8 | 26.1 | 229.4 | 48.2 |
| 1 −8 2 | 1.8533 | 49.12 | 2 | 270.5 | 3.1 | 75.4 | 5.1 |
| 1 −5 9 | 1.8327 | 49.71 | 2 | 319.6 | 4.2 | 101.2 | 9.0 |
| 2 −6 0 | 1.8301 | 49.78 | 2 | 587.2 | 14.3 | 190.5 | 31.9 |
| 2 3 2 | 1.8285 | 49.83 | 2 | 201.6 | 1.7 | 55.9 | 2.7 |
| 2 4 0 | 1.8268 | 49.88 | 2 | 652.6 | 17.6 | 211.8 | 39.4 |
| 0 8 −1 | 1.8228 | 50.00 | 2 | 241.5 | 2.4 | 59.3 | 3.1 |
| 1 −2 9 | 1.8183 | 50.13 | 2 | 185.3 | 1.4 | 56.2 | 2.7 |
| 1 5 −9 | 1.8084 | 50.42 | 2 | 534.8 | 11.5 | 161.1 | 22.4 |
| 2 2 −7 | 1.7959 | 50.80 | 2 | 165.5 | 1.1 | 66.7 | 3.8 |
| 1 0 −9 | 1.7872 | 51.06 | 2 | 459.3 | 8.2 | 136.3 | 15.7 |
| 1 −6 9 | 1.7774 | 51.36 | 2 | 400.2 | 6.2 | 131.5 | 14.5 |
| −1 7 2 | 1.7757 | 51.42 | 2 | 285.6 | 3.1 | 75.9 | 4.8 |
| 2 5 −3 | 1.7674 | 51.68 | 2 | 310.6 | 3.7 | 99.6 | 8.2 |
| −2 5 3 | 1.7566 | 52.02 | 2 | 192.6 | 1.4 | 60.8 | 3.0 |
| 1 −1 9 | 1.7558 | 52.04 | 2 | 474.7 | 8.4 | 153.1 | 19.2 |
| 2 −7 3 | 1.7504 | 52.22 | 2 | 230.6 | 2.0 | 71.8 | 4.2 |
| −1 6 4 | 1.7409 | 52.52 | 2 | 205.0 | 1.5 | 70.5 | 4.0 |
| 1 5 4 | 1.7262 | 53.01 | 2 | 220.5 | 1.7 | 62.9 | 3.1 |
| 1 8 −4 | 1.7024 | 53.81 | 2 | 254.3 | 2.2 | 73.8 | 4.2 |
| −1 1 9 | 1.7023 | 53.81 | 2 | 219.7 | 1.7 | 66.3 | 3.4 |
| 1 −7 9 | 1.7013 | 53.84 | 2 | 245.7 | 2.1 | 58.0 | 2.6 |
| 1 8 −3 | 1.6883 | 54.29 | 2 | 407.1 | 5.6 | 131.4 | 13.2 |
| 1 1 −10 | 1.6821 | 54.51 | 2 | 141.7 | 0.7 | 67.7 | 3.5 |
| 1 −9 3 | 1.6814 | 54.53 | 2 | 214.4 | 1.5 | 92.7 | 6.5 |
| −1 7 3 | 1.6722 | 54.86 | 2 | 349.2 | 4.0 | 114.3 | 9.8 |
| −1 8 1 | 1.6698 | 54.94 | 2 | 219.2 | 1.6 | 57.6 | 2.5 |
| 0 8 −9 | 1.6669 | 55.05 | 2 | 239.5 | 1.9 | 70.2 | 3.7 |
| 1 6 3 | 1.6618 | 55.23 | 2 | 263.8 | 2.3 | 107.6 | 8.6 |
| −1 5 6 | 1.6499 | 55.66 | 2 | 162.1 | 0.8 | 63.9 | 3.0 |
| 2 6 −6 | 1.5932 | 57.83 | 2 | 171.3 | 0.9 | 69.0 | 3.3 |
| 2 2 −9 | 1.5793 | 58.39 | 2 | 256.6 | 1.9 | 72.2 | 3.6 |
| 2 −8 6 | 1.5663 | 58.92 | 2 | 167.0 | 0.8 | 68.4 | 3.1 |
| −2 3 7 | 1.5641 | 59.01 | 2 | 163.0 | 0.7 | 66.1 | 2.9 |
| 2 2 6 | 1.5452 | 59.80 | 2 | 191.9 | 1.0 | 77.2 | 3.9 |
| 2 −4 9 | 1.5375 | 60.13 | 2 | 211.6 | 1.2 | 60.9 | 2.4 |
| 0 4 −12 | 1.5304 | 60.44 | 2 | 646.6 | 11.1 | 206.2 | 27.5 |
| 3 −4 3 | 1.5264 | 60.62 | 2 | 232.0 | 1.4 | 63.6 | 2.6 |
| 3 2 −3 | 1.5098 | 61.36 | 2 | 408.2 | 4.3 | 146.9 | 13.6 |
| 1 3 8 | 1.5077 | 61.45 | 2 | 181.1 | 0.8 | 66.1 | 2.8 |
| −3 3 3 | 1.5068 | 61.49 | 2 | 365.8 | 3.4 | 126.6 | 10.1 |
| 1 7 3 | 1.5005 | 61.78 | 2 | 210.7 | 1.1 | 68.4 | 2.9 |
| −3 2 4 | 1.4996 | 61.82 | 2 | 171.9 | 0.7 | 69.2 | 3.0 |
| 0 9 1 | 1.4938 | 62.08 | 2 | 289.5 | 2.1 | 86.1 | 4.6 |
| 3 −5 0 | 1.4934 | 62.10 | 2 | 203.1 | 1.0 | 62.1 | 2.4 |
| 3 −5 3 | 1.4925 | 62.14 | 2 | 312.5 | 2.4 | 129.3 | 10.4 |
| 3 0 3 | 1.4870 | 62.40 | 2 | 361.3 | 3.2 | 140.1 | 12.1 |
| 0 10 −2 | 1.4869 | 62.40 | 2 | 262.4 | 1.7 | 79.4 | 3.9 |
| 1 9 −8 | 1.4797 | 62.74 | 2 | 175.1 | 0.8 | 66.6 | 2.7 |
| 1 −10 8 | 1.4652 | 63.43 | 2 | 136.4 | 0.4 | 65.3 | 2.6 |
| 0 10 −1 | 1.4477 | 64.30 | 2 | 272.0 | 1.7 | 90.3 | 4.8 |
| 1 9 −9 | 1.4385 | 64.75 | 2 | 216.4 | 1.1 | 83.9 | 4.1 |
| −1 8 4 | 1.4275 | 65.31 | 2 | 227.0 | 1.2 | 75.5 | 3.3 |
| 3 2 −6 | 1.4250 | 65.44 | 2 | 198.0 | 0.9 | 67.9 | 2.7 |
| 1 −10 9 | 1.4234 | 65.53 | 2 | 153.3 | 0.5 | 67.9 | 2.7 |
| 1 4 8 | 1.4014 | 66.69 | 2 | 231.3 | 1.2 | 77.7 | 3.4 |
| 0 10 0 | 1.4014 | 66.69 | 2 | 272.9 | 1.6 | 106.1 | 6.3 |

### Limits

Texture, absorption, anomalous scattering and diffuse scattering are left out. No separate long-range electric term is added to the phonons, so the splitting of longitudinal from transverse optical modes is missing at Γ and rough near it.

## Local structure and the atoms' vibrations of polymorph F1-12

The phonons here are calculated in the learned interatomic potential that was used for the structure search.

Total scattering and X-ray absorption fine structure see distances between atoms, blurred by vibration. Neighbours tend to move together, so the blur is less than their separate motions would give. For two atoms joined by the unit vector d, the mean square relative displacement is σ² = d·U₁·d + d·U₂·d − 2⟨(d·u₁)(d·u₂)⟩, where U is an atom's own mean square displacement and the last term is summed over all the phonons with their phases.

### Polymorph F1-12

The phonons are the learned potential's, from a supercell of 1665 atoms and a mesh of 16×6×4 wave vectors. Distances are those of its static structure, with no thermal expansion.

#### Near contacts

Each row is a set of contacts that symmetry makes equal, in the first shell of its two elements. Two elements are listed if their shortest distance is within 1.25 times the larger of their nearest-neighbour distances. A shell ends at the widest gap in their distances that begins within 1.35 times the shortest. σ² is in Å². The last column is the share of the two atoms' separate motion at 300 K that their moving together removes.

| Pair | Length (Å) | In the primitive cell | σ² at 20 K | σ² at 100 K | σ² at 200 K | σ² at 300 K | σ² at 450 K | σ² at 600 K | Correlation |
| --- | --- | --- | --- | --- | --- | --- | --- | --- | --- |
| Si–O | 1.626 | 1 | 0.0018 | 0.0018 | 0.0019 | 0.0019 | 0.0021 | 0.0024 | 93% |
| Si–O | 1.627 | 1 | 0.0018 | 0.0018 | 0.0019 | 0.0019 | 0.0021 | 0.0024 | 93% |
| Si–O | 1.634 | 1 | 0.0019 | 0.0019 | 0.0019 | 0.0020 | 0.0022 | 0.0025 | 93% |
| Si–O | 1.635 | 1 | 0.0019 | 0.0019 | 0.0019 | 0.0020 | 0.0022 | 0.0025 | 92% |
| Si–O | 1.635 | 1 | 0.0019 | 0.0019 | 0.0019 | 0.0020 | 0.0022 | 0.0025 | 93% |
| Si–O | 1.637 | 1 | 0.0019 | 0.0019 | 0.0019 | 0.0020 | 0.0022 | 0.0025 | 93% |
| Si–Se | 2.259 | 1 | 0.0019 | 0.0019 | 0.0022 | 0.0027 | 0.0035 | 0.0044 | 91% |
| Si–Se | 2.263 | 1 | 0.0020 | 0.0020 | 0.0023 | 0.0028 | 0.0037 | 0.0047 | 91% |
| Si–Se | 2.264 | 1 | 0.0020 | 0.0020 | 0.0023 | 0.0028 | 0.0037 | 0.0047 | 92% |
| Si–Se | 2.266 | 1 | 0.0019 | 0.0020 | 0.0023 | 0.0027 | 0.0036 | 0.0046 | 92% |
| Si–Se | 2.269 | 1 | 0.0019 | 0.0020 | 0.0023 | 0.0028 | 0.0037 | 0.0047 | 92% |
| Si–Se | 2.271 | 1 | 0.0020 | 0.0021 | 0.0024 | 0.0029 | 0.0038 | 0.0048 | 92% |
| Si–Se | 2.271 | 1 | 0.0020 | 0.0021 | 0.0024 | 0.0029 | 0.0038 | 0.0048 | 91% |
| Si–Se | 2.272 | 1 | 0.0020 | 0.0021 | 0.0024 | 0.0029 | 0.0038 | 0.0049 | 92% |
| Si–Se | 2.273 | 1 | 0.0020 | 0.0020 | 0.0023 | 0.0028 | 0.0037 | 0.0047 | 92% |
| Si–Se | 2.274 | 1 | 0.0019 | 0.0020 | 0.0023 | 0.0028 | 0.0038 | 0.0048 | 91% |
| Si–Se | 2.274 | 1 | 0.0020 | 0.0021 | 0.0024 | 0.0029 | 0.0038 | 0.0049 | 91% |
| Si–Se | 2.274 | 1 | 0.0020 | 0.0021 | 0.0024 | 0.0029 | 0.0039 | 0.0049 | 90% |
| Si–Se | 2.274 | 1 | 0.0020 | 0.0021 | 0.0024 | 0.0029 | 0.0039 | 0.0049 | 92% |
| Si–Se | 2.275 | 1 | 0.0020 | 0.0021 | 0.0024 | 0.0029 | 0.0039 | 0.0049 | 91% |
| Si–Se | 2.275 | 1 | 0.0020 | 0.0021 | 0.0024 | 0.0029 | 0.0039 | 0.0049 | 91% |
| Si–Se | 2.276 | 1 | 0.0020 | 0.0020 | 0.0023 | 0.0028 | 0.0038 | 0.0048 | 91% |
| Si–Se | 2.277 | 1 | 0.0019 | 0.0020 | 0.0023 | 0.0028 | 0.0038 | 0.0048 | 91% |
| Si–Se | 2.277 | 1 | 0.0020 | 0.0021 | 0.0024 | 0.0029 | 0.0039 | 0.0050 | 91% |
| Si–Se | 2.277 | 1 | 0.0020 | 0.0020 | 0.0024 | 0.0029 | 0.0039 | 0.0049 | 91% |
| Si–Se | 2.277 | 1 | 0.0020 | 0.0021 | 0.0024 | 0.0029 | 0.0038 | 0.0048 | 91% |
| Si–Se | 2.277 | 1 | 0.0020 | 0.0021 | 0.0023 | 0.0029 | 0.0038 | 0.0048 | 91% |
| Si–Se | 2.277 | 1 | 0.0020 | 0.0021 | 0.0024 | 0.0029 | 0.0038 | 0.0048 | 91% |
| Si–Se | 2.278 | 1 | 0.0020 | 0.0020 | 0.0023 | 0.0028 | 0.0038 | 0.0048 | 92% |
| Si–Se | 2.278 | 1 | 0.0020 | 0.0020 | 0.0023 | 0.0028 | 0.0038 | 0.0048 | 92% |
| Si–Se | 2.279 | 1 | 0.0020 | 0.0021 | 0.0024 | 0.0030 | 0.0039 | 0.0050 | 91% |
| Si–Se | 2.280 | 1 | 0.0020 | 0.0021 | 0.0024 | 0.0029 | 0.0038 | 0.0049 | 90% |
| Si–Se | 2.281 | 1 | 0.0020 | 0.0021 | 0.0024 | 0.0030 | 0.0040 | 0.0050 | 92% |
| Si–Se | 2.282 | 1 | 0.0020 | 0.0021 | 0.0024 | 0.0030 | 0.0040 | 0.0051 | 91% |
| Si–Se | 2.283 | 1 | 0.0020 | 0.0021 | 0.0024 | 0.0029 | 0.0038 | 0.0049 | 91% |
| Si–Se | 2.285 | 1 | 0.0020 | 0.0021 | 0.0024 | 0.0030 | 0.0040 | 0.0050 | 91% |
| Si–Sn | 3.090 | 1 | 0.0023 | 0.0027 | 0.0037 | 0.0050 | 0.0071 | 0.0092 | 77% |
| Si–Sn | 3.102 | 1 | 0.0023 | 0.0028 | 0.0039 | 0.0052 | 0.0073 | 0.0096 | 77% |
| Si–Sn | 3.552 | 1 | 0.0028 | 0.0040 | 0.0063 | 0.0088 | 0.0128 | 0.0168 | 65% |
| Si–Sn | 3.554 | 1 | 0.0028 | 0.0040 | 0.0063 | 0.0088 | 0.0128 | 0.0169 | 64% |
| Si–Sn | 3.570 | 1 | 0.0028 | 0.0039 | 0.0061 | 0.0085 | 0.0124 | 0.0163 | 69% |
| Si–Sn | 3.629 | 1 | 0.0030 | 0.0042 | 0.0066 | 0.0092 | 0.0134 | 0.0176 | 68% |
| Si–Sn | 3.643 | 1 | 0.0030 | 0.0043 | 0.0068 | 0.0095 | 0.0138 | 0.0182 | 66% |
| Si–Sn | 3.656 | 1 | 0.0030 | 0.0042 | 0.0066 | 0.0092 | 0.0134 | 0.0176 | 68% |
| Si–Sn | 3.661 | 1 | 0.0031 | 0.0042 | 0.0066 | 0.0093 | 0.0135 | 0.0177 | 67% |
| Si–Sn | 3.662 | 1 | 0.0030 | 0.0044 | 0.0069 | 0.0098 | 0.0142 | 0.0187 | 66% |
| Si–Sn | 3.683 | 1 | 0.0030 | 0.0044 | 0.0069 | 0.0097 | 0.0141 | 0.0186 | 67% |
| Si–Sn | 3.689 | 1 | 0.0031 | 0.0045 | 0.0072 | 0.0102 | 0.0148 | 0.0195 | 65% |
| Si–Sn | 3.700 | 1 | 0.0031 | 0.0045 | 0.0072 | 0.0101 | 0.0147 | 0.0194 | 64% |
| Si–Sn | 3.725 | 1 | 0.0031 | 0.0046 | 0.0074 | 0.0105 | 0.0153 | 0.0202 | 63% |
| Sn–Se | 2.514 | 1 | 0.0014 | 0.0016 | 0.0021 | 0.0028 | 0.0040 | 0.0052 | 92% |
| Sn–Se | 2.521 | 1 | 0.0015 | 0.0016 | 0.0021 | 0.0029 | 0.0041 | 0.0054 | 92% |
| Sn–Se | 2.523 | 1 | 0.0015 | 0.0016 | 0.0022 | 0.0029 | 0.0041 | 0.0054 | 91% |
| Sn–Se | 2.528 | 1 | 0.0015 | 0.0016 | 0.0023 | 0.0030 | 0.0043 | 0.0057 | 92% |
| Sn–Se | 2.529 | 1 | 0.0015 | 0.0016 | 0.0022 | 0.0030 | 0.0043 | 0.0057 | 91% |
| Sn–Se | 2.530 | 1 | 0.0015 | 0.0016 | 0.0022 | 0.0030 | 0.0043 | 0.0056 | 92% |
| Sn–Se | 2.531 | 1 | 0.0015 | 0.0017 | 0.0023 | 0.0031 | 0.0044 | 0.0058 | 92% |
| Sn–Se | 2.532 | 1 | 0.0015 | 0.0016 | 0.0022 | 0.0030 | 0.0043 | 0.0056 | 91% |
| Sn–Se | 2.535 | 1 | 0.0015 | 0.0017 | 0.0023 | 0.0032 | 0.0045 | 0.0059 | 91% |
| Sn–Se | 2.536 | 1 | 0.0015 | 0.0017 | 0.0023 | 0.0031 | 0.0045 | 0.0058 | 92% |
| Sn–Se | 2.536 | 1 | 0.0015 | 0.0017 | 0.0023 | 0.0032 | 0.0045 | 0.0059 | 90% |
| Sn–Se | 2.536 | 1 | 0.0015 | 0.0017 | 0.0023 | 0.0031 | 0.0044 | 0.0057 | 91% |
| Sn–Se | 2.537 | 1 | 0.0015 | 0.0017 | 0.0023 | 0.0031 | 0.0044 | 0.0058 | 92% |
| Sn–Se | 2.537 | 1 | 0.0015 | 0.0017 | 0.0023 | 0.0031 | 0.0045 | 0.0059 | 91% |
| Sn–Se | 2.538 | 1 | 0.0015 | 0.0016 | 0.0023 | 0.0031 | 0.0044 | 0.0057 | 91% |
| Sn–Se | 2.538 | 1 | 0.0015 | 0.0017 | 0.0023 | 0.0031 | 0.0044 | 0.0058 | 91% |
| Sn–Se | 2.540 | 1 | 0.0015 | 0.0017 | 0.0023 | 0.0032 | 0.0045 | 0.0059 | 91% |
| Sn–Se | 2.541 | 1 | 0.0015 | 0.0017 | 0.0023 | 0.0031 | 0.0045 | 0.0059 | 91% |
| Sn–Se | 2.543 | 1 | 0.0016 | 0.0017 | 0.0024 | 0.0032 | 0.0046 | 0.0060 | 92% |
| Sn–Se | 2.543 | 1 | 0.0016 | 0.0017 | 0.0024 | 0.0033 | 0.0047 | 0.0061 | 91% |
| Sn–Se | 2.545 | 1 | 0.0016 | 0.0017 | 0.0024 | 0.0033 | 0.0047 | 0.0061 | 91% |
| Sn–Se | 2.555 | 1 | 0.0016 | 0.0018 | 0.0025 | 0.0033 | 0.0048 | 0.0063 | 90% |
| Sn–Se | 2.568 | 1 | 0.0016 | 0.0018 | 0.0026 | 0.0036 | 0.0051 | 0.0067 | 90% |
| Sn–Se | 2.572 | 1 | 0.0017 | 0.0018 | 0.0026 | 0.0036 | 0.0052 | 0.0068 | 90% |

Where a shell is narrow, a measurement sees its thermal σ² and the static variance of its lengths added together. By kind, and split at any gap of over 0.2 Å, these are:

| Pair | Contacts in the primitive cell | Mean length (Å) | Static variance (Å²) | Thermal σ² at 20 K (Å²) | At 300 K | Range of lengths (Å) | Range of σ² at 300 K |
| --- | --- | --- | --- | --- | --- | --- | --- |
| Si–O | 6 | 1.632 | 0.0000 | 0.0019 | 0.0020 | 1.626 to 1.637 | 0.0019 to 0.0020 |
| Si–Se | 30 | 2.275 | 0.0000 | 0.0020 | 0.0029 | 2.259 to 2.285 | 0.0027 to 0.0030 |
| Si–Sn from 3.09 Å | 2 | 3.096 | 0.0000 | 0.0023 | 0.0051 | 3.090 to 3.102 | 0.0050 to 0.0052 |
| Si–Sn from 3.55 Å | 12 | 3.644 | 0.0030 | 0.0030 | 0.0095 | 3.552 to 3.725 | 0.0085 to 0.0105 |
| Sn–Se | 24 | 2.538 | 0.0002 | 0.0015 | 0.0031 | 2.514 to 2.572 | 0.0028 to 0.0036 |

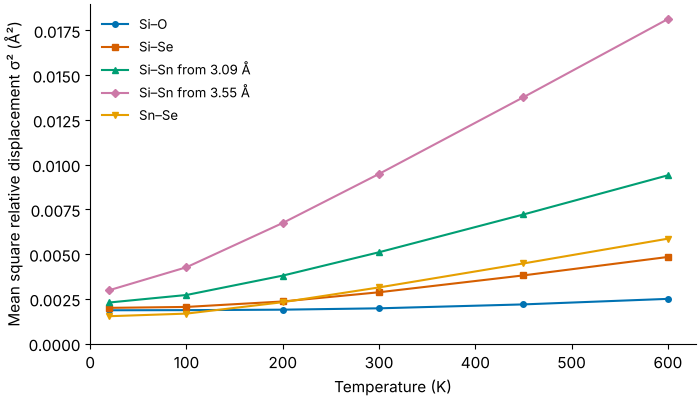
The mean σ² of each kind of near contact in F1-12. A stiff bond has a small value that rises slowly.

#### Pair distribution

Every pair within 13.5 Å adds a Gaussian of variance σ² at its distance. With ρᵢⱼ(r) the pairs of two elements per Å and per atom, each counted from both of its atoms, ρ the atoms per Å³ and w an element's weight, G(r) = Σ wᵢ·wⱼ·ρᵢⱼ(r)/(⟨w⟩²·r) − 4πr·ρ. Here ρ = 1/26.581. For X-rays w is taken as the atomic number, and for neutrons it is the natural element's scattering length in pymatgen's table. At 300 K, in 1/Å²:

| r (Å) | X-rays | neutrons |
| --- | --- | --- |
| 1.20 | −0.57 | −0.57 |
| 1.30 | −0.61 | −0.61 |
| 1.40 | −0.66 | −0.66 |
| 1.50 | −0.71 | −0.70 |
| 1.60 | −0.62 | −0.16 |
| 1.70 | −0.75 | −0.57 |
| 1.80 | −0.85 | −0.85 |
| 1.90 | −0.90 | −0.90 |
| 2.00 | −0.95 | −0.95 |
| 2.10 | −0.98 | −0.98 |
| 2.20 | −0.15 | 0.18 |
| 2.30 | 0.89 | 1.64 |
| 2.40 | −0.69 | −0.76 |
| 2.50 | 3.26 | 1.40 |
| 2.60 | 1.65 | 0.50 |
| 2.70 | −1.16 | −1.09 |
| 2.80 | −1.31 | −1.26 |
| 2.90 | −1.32 | −1.28 |
| 3.00 | −1.26 | −1.15 |
| 3.10 | −1.17 | −0.87 |
| 3.20 | −1.08 | −0.62 |
| 3.30 | −0.78 | −0.65 |
| 3.40 | −0.49 | −0.40 |
| 3.50 | 0.27 | 0.49 |
| 3.60 | 1.03 | 1.28 |
| 3.70 | 1.46 | 1.75 |
| 3.80 | 1.54 | 1.80 |
| 3.90 | 1.67 | 1.84 |
| 4.00 | 1.57 | 1.64 |
| 4.10 | 1.02 | 1.03 |
| 4.20 | 0.42 | 0.41 |
| 4.30 | 0.12 | 0.09 |
| 4.40 | 0.06 | −0.01 |
| 4.50 | 0.16 | 0.01 |
| 4.60 | 0.33 | 0.13 |
| 4.70 | 0.35 | 0.18 |
| 4.80 | 0.10 | 0.00 |
| 4.90 | −0.37 | −0.41 |
| 5.00 | −0.85 | −0.87 |
| 5.10 | −1.19 | −1.23 |
| 5.20 | −1.43 | −1.50 |
| 5.30 | −1.59 | −1.61 |
| 5.40 | −1.64 | −1.55 |
| 5.50 | −1.49 | −1.39 |
| 5.60 | −1.02 | −1.07 |
| 5.70 | −0.45 | −0.63 |
| 5.80 | 0.00 | −0.14 |
| 5.90 | 0.44 | 0.38 |
| 6.00 | 0.86 | 0.84 |
| 6.10 | 1.11 | 1.08 |
| 6.20 | 1.06 | 1.01 |
| 6.30 | 0.75 | 0.69 |
| 6.40 | 0.41 | 0.35 |
| 6.50 | 0.22 | 0.14 |
| 6.60 | 0.12 | 0.06 |
| 6.70 | 0.01 | 0.03 |
| 6.80 | −0.05 | 0.04 |
| 6.90 | −0.05 | 0.10 |
| 7.00 | −0.01 | 0.18 |
| 7.10 | 0.06 | 0.25 |
| 7.20 | 0.21 | 0.38 |
| 7.30 | 0.46 | 0.63 |
| 7.40 | 0.77 | 0.94 |
| 7.50 | 0.99 | 1.13 |
| 7.60 | 0.99 | 1.11 |
| 7.70 | 0.83 | 0.92 |
| 7.80 | 0.55 | 0.58 |
| 7.90 | 0.15 | 0.10 |
| 8.00 | −0.34 | −0.44 |

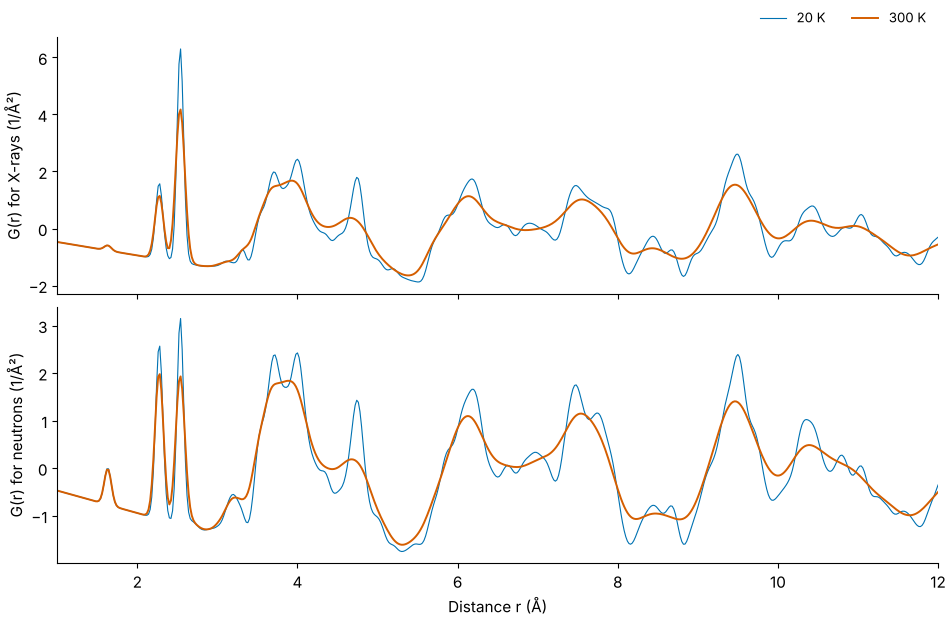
The reduced pair distribution function of F1-12 at 20 and 300 K, weighted for X-rays and for neutrons. The peaks' widths come from harmonic vibration alone, with no instrument's blur.

#### Kinetic energies and isotopes

An atom's kinetic energy K is half of its share of every mode's energy, and its mean force constant is its mass times its mean square angular frequency. K exceeds the classical 3kT/2 by an amount that, when hot, goes as the force constant over the mass, so among one element's sites the stiffest draws the heavy isotopes most. Modes too soft to count elsewhere are given their classical energy here. For a nominal isotope one unit heavier than the element's mean mass m, whether or not it has one, ln β = (K/kT − 3/2)/(m + 1), to first order in the mass. For the first site below at 300 K that is (60.659/25.852 − 1.5)/(16.00 + 1) = 49.79×10⁻³. Between two phases at equilibrium the difference of their 1000 ln β is the vibrational part of the fractionation, per thousand. In the heaviest elements the nucleus's size matters more.

| Element | Atoms | Nearest neighbour (Å) | K at 20 K (meV) | K at 300 K | K at 600 K | Force constant (N/m) | 1000 ln β at 300 K | At 600 K |
| --- | --- | --- | --- | --- | --- | --- | --- | --- |
| O | 1 | 1.626 | 47.677 | 60.659 | 90.405 | 350 | 49.79 | 14.62 |
| O | 1 | 1.634 | 46.306 | 59.667 | 89.784 | 333 | 47.53 | 13.91 |
| O | 1 | 1.627 | 47.456 | 60.490 | 90.297 | 347 | 49.41 | 14.50 |
| Si | 1 | 1.635 | 44.259 | 56.976 | 87.747 | 476 | 24.20 | 6.78 |
| Si | 1 | 2.272 | 35.129 | 49.909 | 83.418 | 266 | 14.80 | 3.90 |
| Si | 1 | 1.635 | 39.614 | 53.366 | 85.538 | 369 | 19.40 | 5.31 |
| Si | 1 | 1.634 | 40.139 | 53.681 | 85.714 | 377 | 19.82 | 5.43 |
| Si | 1 | 1.626 | 45.097 | 57.634 | 88.178 | 497 | 25.08 | 7.06 |
| Si | 1 | 2.274 | 35.198 | 49.947 | 83.440 | 267 | 14.85 | 3.91 |
| Si | 1 | 2.274 | 35.003 | 49.782 | 83.346 | 263 | 14.64 | 3.85 |
| Si | 1 | 2.271 | 35.339 | 50.047 | 83.494 | 269 | 14.99 | 3.95 |
| Si | 1 | 2.271 | 35.230 | 49.976 | 83.455 | 268 | 14.89 | 3.92 |
| Se | 1 | 2.277 | 13.360 | 40.921 | 78.653 | 138 | 1.04 | 0.27 |
| Se | 1 | 2.277 | 13.536 | 41.021 | 78.705 | 145 | 1.08 | 0.28 |
| Se | 1 | 2.275 | 13.307 | 40.901 | 78.642 | 137 | 1.03 | 0.26 |
| Se | 1 | 2.269 | 13.444 | 40.903 | 78.644 | 137 | 1.03 | 0.26 |
| Se | 1 | 2.273 | 14.229 | 41.260 | 78.836 | 162 | 1.20 | 0.31 |
| Se | 1 | 2.540 | 12.896 | 40.637 | 78.498 | 119 | 0.90 | 0.23 |
| Se | 1 | 2.274 | 13.436 | 40.892 | 78.637 | 136 | 1.02 | 0.26 |
| Se | 1 | 2.277 | 13.208 | 40.862 | 78.621 | 134 | 1.01 | 0.26 |
| Se | 1 | 2.280 | 13.905 | 41.074 | 78.732 | 148 | 1.11 | 0.28 |
| Se | 1 | 2.276 | 14.117 | 41.244 | 78.827 | 161 | 1.19 | 0.31 |
| Se | 1 | 2.264 | 14.549 | 41.301 | 78.854 | 164 | 1.22 | 0.31 |
| Se | 1 | 2.279 | 14.079 | 41.140 | 78.770 | 154 | 1.14 | 0.29 |
| Se | 1 | 2.263 | 13.974 | 41.001 | 78.693 | 143 | 1.08 | 0.27 |
| Se | 1 | 2.275 | 13.546 | 40.913 | 78.647 | 138 | 1.03 | 0.26 |
| Se | 1 | 2.530 | 13.179 | 40.725 | 78.543 | 124 | 0.94 | 0.24 |
| Se | 1 | 2.537 | 12.969 | 40.669 | 78.515 | 121 | 0.91 | 0.23 |
| Se | 1 | 2.272 | 13.304 | 40.880 | 78.631 | 136 | 1.02 | 0.26 |
| Se | 1 | 2.266 | 13.598 | 40.944 | 78.665 | 140 | 1.05 | 0.27 |
| Se | 1 | 2.278 | 13.971 | 41.203 | 78.806 | 158 | 1.17 | 0.30 |
| Se | 1 | 2.274 | 13.989 | 41.141 | 78.772 | 154 | 1.14 | 0.29 |
| Se | 1 | 2.274 | 13.708 | 41.047 | 78.718 | 147 | 1.10 | 0.28 |
| Se | 1 | 2.274 | 13.496 | 40.890 | 78.635 | 136 | 1.02 | 0.26 |
| Se | 1 | 2.271 | 13.364 | 40.914 | 78.649 | 138 | 1.03 | 0.26 |
| Se | 1 | 2.532 | 13.191 | 40.727 | 78.545 | 124 | 0.94 | 0.24 |
| Se | 1 | 2.277 | 14.111 | 41.225 | 78.817 | 160 | 1.18 | 0.31 |
| Se | 1 | 2.259 | 13.691 | 40.978 | 78.683 | 142 | 1.06 | 0.27 |
| Se | 1 | 2.271 | 13.315 | 40.921 | 78.652 | 138 | 1.04 | 0.27 |
| Sn | 1 | 2.514 | 13.929 | 41.054 | 78.715 | 219 | 0.74 | 0.19 |
| Sn | 1 | 2.521 | 13.959 | 41.077 | 78.728 | 222 | 0.74 | 0.19 |
| Sn | 1 | 2.536 | 13.758 | 40.943 | 78.656 | 208 | 0.70 | 0.18 |
| Sn | 1 | 2.530 | 13.868 | 41.001 | 78.686 | 214 | 0.72 | 0.18 |
| Sn | 1 | 2.532 | 13.820 | 40.974 | 78.672 | 211 | 0.71 | 0.18 |
| Sn | 1 | 2.538 | 13.663 | 40.896 | 78.632 | 204 | 0.68 | 0.17 |

### Limits

The motion is harmonic, so the peaks are symmetric. These values have no error bar of their own. No separate long-range electric term is added to the phonons, so the splitting of longitudinal from transverse optical modes is missing at Γ and rough near it.

## Optical properties of Si3Sn2Se9O in polymorph F1-12

It is one ordered structure, in space group P1.

#### Set-up

The cell has 45 atoms, and these vectors in Å, which fix the axes x, y and z and all fractional coordinates: a₁ = (4.7936, -0.0006, -0.0018); a₂ = (-2.2558, 15.4167, -0.0521); a₃ = (-0.4767, -7.5854, 16.6258). The ground state is that of r²SCAN+rVV10 in VASP, at 600 eV on a 4×2×1 mesh, with 300 valence electrons.

```
       N       E                     dE             d eps       ncg     rms          rms(c)
DAV:   1    -0.654010058445E+03   -0.65401E+03   -0.76869E+00  4464   0.151E+01    0.505E+00
DAV:   2    -0.653922800818E+03    0.87258E-01   -0.67149E-01  4520   0.601E+00    0.362E+00
DAV:   3    -0.653954838622E+03   -0.32038E-01   -0.54863E-01  4496   0.307E+00    0.739E-01
DAV:   4    -0.653933573123E+03    0.21265E-01   -0.13901E-01  4384   0.233E+00    0.549E-01
DAV:   5    -0.653932735594E+03    0.83753E-03   -0.32144E-02  4408   0.963E-01    0.229E-01
DAV:   6    -0.653932995394E+03   -0.25980E-03   -0.52051E-03  4424   0.381E-01    0.125E-01
DAV:   7    -0.653932729880E+03    0.26551E-03   -0.93728E-04  3984   0.179E-01    0.855E-02
DAV:   8    -0.653932798616E+03   -0.68737E-04   -0.27800E-04  3200   0.827E-02    0.280E-02
DAV:   9    -0.653932647422E+03    0.15119E-03   -0.51959E-05  2440   0.577E-02    0.199E-02
DAV:  10    -0.653932690229E+03   -0.42808E-04   -0.11682E-05  2016   0.606E-02    0.469E-03
DAV:  11    -0.653932684305E+03    0.59249E-05   -0.92071E-06  1992   0.340E-02
   1 F= -.65393268E+03 E0= -.65393268E+03  d E =-.830223E-26
```

Its density was then held while many empty bands were found on other meshes. ε₂ is the sum of the squared dipoles of all the vertical transitions at each energy, broadened by Gaussians of 0.1 eV, since tetrahedra need too much memory in so large a cell. This treats electrons and holes as independent, so it has no excitons, no local fields and no transitions that need a phonon. These are the optical run's main settings.

```
ENCUT = 600
NBANDS = 489
ISMEAR = 0
SIGMA = 0.1
METAGGA = R2SCAN
LUSE_VDW = True
BPARAM = 11.95
CPARAM = 0.0093
ICHARG = 11
LOPTICS = True
OMEGAMAX = 120
NEDOS = 12001
CSHIFT = 1e-06
```

#### Convergence

Both meshes are moved off Γ by half a step, along each axis that has more than one point. A point that lies right on a light band's edge gives that edge too much weight, and here the edge is at Γ.

On the 5×2×1 mesh VASP's real part begins with the static tensor:

```
  frequency dependent      REAL DIELECTRIC FUNCTION (independent particle, no local field effects) density-density
     E(ev)        X           Y           Z
    0.000000    5.926063    7.046647    6.411981
```

On the 7×3×2 mesh VASP's real part begins with the static tensor:

```
  frequency dependent      REAL DIELECTRIC FUNCTION (independent particle, no local field effects) density-density
     E(ev)        X           Y           Z
    0.000000    5.935650    7.035785    6.388075
```

| Mesh | Distinct points | Bands | Complete to (eV) | Least direct gap (eV) | ε₁(0) along x | Along y | Along z | Mean |
| --- | --- | --- | --- | --- | --- | --- | --- | --- |
| 5×2×1 | 5 | 496 | 23.01 | 1.901 | 5.925 | 7.045 | 6.411 | 6.460 |
| 7×3×2 | 21 | 496 | 23.11 | 1.853 | 5.934 | 7.034 | 6.387 | 6.452 |

A run is complete up to its top band's lowest level, measured from the valence top. VASP rounds the number of bands up to suit its processors, so two meshes can have unlike numbers. The finer mesh is the one used from here on. As a check, the static limit was also summed directly from the dipoles at the mesh's points, as ε = 1 + (8π e²/V) Σ w r²/ΔE, where r² is the squared dipole as a mean over x, y and z, with e² = 14.400 eV Å, V = 1226.71 Å³ and w each point's weight with its spins. That gives 6.452, against 6.453 from VASP. Up to 21 eV, where both runs are complete, this sum is 6.427 on the coarser mesh and 6.419 on the finer. The table shows how this sum and the oscillator strengths build up with the transitions' energy.

| Up to (eV) | ε₁(0) so far | Electrons' worth of strength |
| --- | --- | --- |
| 2 | 1.037 | 0.12 |
| 3 | 1.623 | 3.51 |
| 4 | 2.256 | 10.52 |
| 5 | 3.127 | 26.35 |
| 6 | 4.066 | 51.59 |
| 7 | 4.806 | 79.17 |
| 8 | 5.353 | 106.44 |
| 9 | 5.715 | 129.51 |
| 10 | 5.949 | 148.12 |
| 12 | 6.192 | 173.70 |
| 14 | 6.301 | 189.86 |
| 16 | 6.359 | 201.17 |
| 18 | 6.392 | 209.66 |
| 20 | 6.412 | 216.11 |
| 22 | 6.425 | 220.99 |
| 24 | 6.432 | 224.56 |
| 26 | 6.437 | 227.22 |
| 28 | 6.441 | 229.88 |
| 30 | 6.443 | 231.04 |
| all | 6.452 | 242.60 |

A complete set of bands would give about the cell's 300 electrons, so 57 are missing, all in transitions above 23.11 eV. One electron's strength at the energy ΔE adds (4π e² ħ²/mV)/ΔE² = 1.12 eV²/ΔE² to the static permittivity. So the permittivity here is too low, by at most 57 × 1.12/23.11² = 0.12, and by less as far as those transitions lie higher.

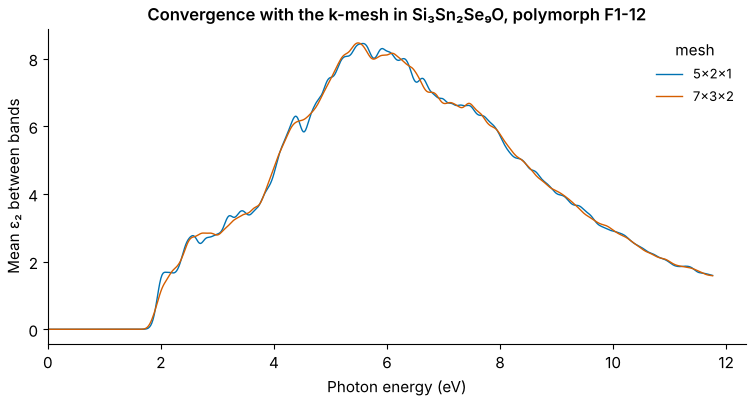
The mean ε₂ of transitions between bands on each k-mesh, as calculated, with no shift and no further smoothing.

#### The gap

The band edges were sought on the finer mesh and in a further run at the held density, at Γ and at the band edges' own points. These are VASP's levels in eV round the gap, where the edges and the least direct gap lie.

```
 k-point    11 :       0.5000    0.5000    0.2500
  band No.  band energies     occupation
    149       1.7584      2.00000
    150       1.8635      2.00000
    151       3.7288      0.00000
    152       3.8210      0.00000
 k-point     3 :       0.0000    0.0000    0.0000
  band No.  band energies     occupation
    149       1.5130      2.00000
    150       1.6840      2.00000
    151       3.4589      0.00000
    152       3.6142      0.00000
```

So r²SCAN+rVV10 has the valence top at (0.5, 0.5, 0.25) and the conduction bottom at Γ, and its gap is 3.4589 − 1.8635 = 1.595 eV. The least direct gap is 1.775 eV, at Γ.

A semilocal functional tends to make gaps too narrow, so the levels were calculated again in the hybrid HSE06. A gap needs fewer k-points than a spectrum does. It was run at 500 eV on a 4×1×1 mesh, with the band edges' own points added at no weight where the mesh lacks them. r²SCAN was run first with the same settings and no rVV10, to give the starting orbitals and a gap to compare with.

```
 k-point     4 :       0.4000    0.5000    0.0000
  band No.  band energies     occupation
    149       1.7627      2.00000
    150       1.8570      2.00000
    151       3.7733      0.00000
    152       3.8698      0.00000
 k-point     1 :       0.0000    0.0000    0.0000
  band No.  band energies     occupation
    149       1.5219      2.00000
    150       1.6926      2.00000
    151       3.4916      0.00000
    152       3.6380      0.00000
```

Its gap is 3.4916 − 1.8570 = 1.635 eV, and its least direct gap among these few points 1.799 eV. The hybrid then took these settings and cycles.

```
ENCUT = 500
NBANDS = 176
GGA = PE
LHFCALC = True
HFSCREEN = 0.20787
PRECFOCK = Fast
```

```
       N       E                     dE             d eps       ncg     rms          rms(c)
DAV:   1    -0.253954852473E+03   -0.25395E+03   -0.71140E+00  2424   0.127E+01    0.214E+00
DAV:   2    -0.254051384952E+03   -0.96532E-01   -0.75945E-01  2736   0.356E+00    0.204E+00
DAV:   3    -0.254043914962E+03    0.74700E-02   -0.43163E-02  2416   0.117E+00    0.168E+00
DAV:   4    -0.254039809143E+03    0.41058E-02   -0.17357E-02  2208   0.510E-01    0.131E+00
DAV:   5    -0.254039563689E+03    0.24545E-03   -0.95352E-03  1848   0.420E-01    0.101E+00
DAV:   6    -0.254039739943E+03   -0.17625E-03   -0.17414E-03  1128   0.359E-01    0.766E-01
DAV:   7    -0.254040035960E+03   -0.29602E-03   -0.33957E-03  1088   0.444E-01
   1 F= -.25404004E+03 E0= -.25404004E+03  d E =-.212028E-23
```

These are its levels at every point that was run.

```
 k-point     1 :       0.0000    0.0000    0.0000
  band No.  band energies     occupation
    149       1.1874      2.00000
    150       1.3529      2.00000
    151       3.6996      0.00000
    152       3.8990      0.00000
 k-point     2 :       0.2500    0.0000    0.0000
  band No.  band energies     occupation
    149       1.3328      2.00000
    150       1.4313      2.00000
    151       4.0248      0.00000
    152       4.0478      0.00000
 k-point     3 :       0.5000    0.0000    0.0000
  band No.  band energies     occupation
    149       1.3814      2.00000
    150       1.4592      2.00000
    151       3.9628      0.00000
    152       4.0689      0.00000
 k-point     4 :       0.4000    0.5000    0.0000
  band No.  band energies     occupation
    149       1.4118      2.00000
    150       1.4965      2.00000
    151       4.0222      0.00000
    152       4.1367      0.00000
```

The valence top lies at (0.4, 0.5, 0) and the conduction bottom at Γ, so the gap is 3.6996 − 1.4965 = 2.203 eV. Among these points the least direct gap is 2.347 eV, at Γ. At the same settings the hybrid thus changes the gap by +0.569 eV. Those settings, with no rVV10, a lower cutoff and fewer points, take the gap from r²SCAN+rVV10's 1.595 to 1.635 eV, which no error bar here covers. Against the gap of the spectrum's own bands, HSE06's lies 2.2031 − 1.5954 = 0.6077 eV higher. Moving all their empty levels up by that puts their least direct gap at 1.775 + 0.608 = 2.38 eV.

For an error bar both were run again on a 3×1×1 mesh. First r²SCAN, then HSE06:

```
 k-point     3 :       0.4000    0.5000    0.0000
  band No.  band energies     occupation
    149       1.7634      2.00000
    150       1.8575      2.00000
    151       3.7734      0.00000
    152       3.8695      0.00000
 k-point     1 :       0.0000    0.0000    0.0000
  band No.  band energies     occupation
    149       1.5224      2.00000
    150       1.6931      2.00000
    151       3.4916      0.00000
    152       3.6380      0.00000
```

```
 k-point     3 :       0.4000    0.5000    0.0000
  band No.  band energies     occupation
    149       1.4121      2.00000
    150       1.4970      2.00000
    151       4.0226      0.00000
    152       4.1370      0.00000
 k-point     1 :       0.0000    0.0000    0.0000
  band No.  band energies     occupation
    149       1.1875      2.00000
    150       1.3524      2.00000
    151       3.7009      0.00000
    152       3.8994      0.00000
```

Here the gaps are 3.4916 − 1.8575 = 1.634 eV and 3.7009 − 1.4970 = 2.204 eV, so the hybrid's change is +0.570 eV. HSE06's gaps on the two meshes differ by |2.2031 − 2.2039| = 0.0008 eV.

Heavy atoms' orbitals make up part of the band edges, so r²SCAN was also run with spinors and spin–orbit coupling, self-consistently on a 3×1×1 mesh with the band edges' own points added. Without the coupling it gave edges that are already printed above. These are the edges with it, where each level holds one electron.

```
 k-point     4 :       0.4000    0.5000    0.0000
  band No.  band energies     occupation
    297       1.7629      1.00000
    298       1.7697      1.00000
    299       1.8564      1.00000
    300       1.8649      1.00000
    301       3.7728      0.00000
    302       3.7800      0.00000
    303       3.8696      0.00000
    304       3.8754      0.00000
 k-point     1 :       0.0000    0.0000    0.0000
  band No.  band energies     occupation
    297       1.5666      1.00000
    298       1.5666      1.00000
    299       1.7285      1.00000
    300       1.7285      1.00000
    301       3.4942      0.00000
    302       3.4942      0.00000
    303       3.6425      0.00000
    304       3.6425      0.00000
```

The gap goes from 3.4916 − 1.8575 = 1.634 eV to 3.4942 − 1.8649 = 1.629 eV, a change of -0.005 eV. Added to HSE06's gap, that gives 2.20 eV. The spectrum below leaves the coupling out.

#### Which transitions are allowed

A transition's oscillator strength along an axis is f = ΔE |r|² / (ħ²/2m), with r the dipole between its two states, read from VASP's file WAVEDER. It is added up over degenerate levels, for one spin. ħ²/2m is 3.810 eV Å². Here and below, physical constants are CODATA's. V1 is the highest filled band and C1 the lowest empty one. Here a transition counts as allowed if f reaches 0.05 along some axis, as forbidden if it stays under 0.001, and as weak in between. These are the lowest at the points of the further run, among those from at most the 11 highest filled bands to at most the 7 lowest empty ones, with r²SCAN+rVV10's own energies.

At (0.5, -0.167, 0.25):

| ΔE (eV) | From | To | r² along x, y, z (Å²) | f along x | f along y | f along z | Kind |
| --- | --- | --- | --- | --- | --- | --- | --- |
| 1.853 | V1 (Se p 95%) | C1 (Se p 56% and Sn s 25%) | 0.0142, 0.0550, 0.1174 | 0.0069 | 0.0267 | 0.0571 | allowed |
| 1.950 | V1 (Se p 95%) | C2 (Se p 61% and Sn s 25%) | 0.0334, 0.0293, 0.0134 | 0.0171 | 0.0150 | 0.0069 | weak |
| 1.988 | V2 (Se p 95%) | C1 (Se p 56% and Sn s 25%) | 0.0920, 0.1211, 0.0036 | 0.0480 | 0.0632 | 0.0019 | allowed |
| 2.019 | V3 (Se p 93%) | C1 (Se p 56% and Sn s 25%) | 0.0848, 0.0533, 0.0097 | 0.0449 | 0.0283 | 0.0052 | weak |
| 2.070 | V4 (Se p 94%) | C1 (Se p 56% and Sn s 25%) | 0.0437, 0.0123, 0.0175 | 0.0237 | 0.0067 | 0.0095 | weak |
| 2.085 | V2 (Se p 95%) | C2 (Se p 61% and Sn s 25%) | 0.0026, 0.1001, 0.0133 | 0.0014 | 0.0548 | 0.0073 | allowed |
| 2.116 | V1 (Se p 95%) | C3 (Se p 62% and Sn s 24%) | 0.1155, 0.0375, 0.0360 | 0.0641 | 0.0209 | 0.0200 | allowed |
| 2.116 | V3 (Se p 93%) | C2 (Se p 61% and Sn s 25%) | 0.0052, 0.0471, 0.0684 | 0.0029 | 0.0262 | 0.0380 | weak |
| 2.167 | V4 (Se p 94%) | C2 (Se p 61% and Sn s 25%) | 0.0047, 0.0764, 0.0198 | 0.0027 | 0.0434 | 0.0113 | weak |
| 2.189 | V1 (Se p 95%) | C4 (Se p 63% and Sn s 24%) | 0.0603, 0.0526, 0.0162 | 0.0347 | 0.0302 | 0.0093 | weak |
| 2.250 | V5 (Se p 93%) | C1 (Se p 56% and Sn s 25%) | 0.0193, 0.0337, 0.0052 | 0.0114 | 0.0199 | 0.0031 | weak |
| 2.251 | V2 (Se p 95%) | C3 (Se p 62% and Sn s 24%) | 0.0323, 0.0440, 0.0057 | 0.0191 | 0.0260 | 0.0034 | weak |

At (0.4, 0.5, 0):

| ΔE (eV) | From | To | r² along x, y, z (Å²) | f along x | f along y | f along z | Kind |
| --- | --- | --- | --- | --- | --- | --- | --- |
| 1.906 | V1 (Se p 95%) | C1 (Se p 59% and Sn s 25%) | 0.2587, 0.0615, 0.0039 | 0.1294 | 0.0308 | 0.0020 | allowed |
| 2.000 | V2 (Se p 95%) | C1 (Se p 59% and Sn s 25%) | 0.0538, 0.0349, 0.0430 | 0.0282 | 0.0183 | 0.0226 | weak |
| 2.003 | V1 (Se p 95%) | C2 (Se p 60% and Sn s 25%) | 0.0581, 0.0446, 0.0649 | 0.0305 | 0.0234 | 0.0341 | weak |
| 2.029 | V1 (Se p 95%) | C3 (Se p 60% and Sn s 24%) | 0.0342, 0.1394, 0.0030 | 0.0182 | 0.0742 | 0.0016 | allowed |
| 2.098 | V2 (Se p 95%) | C2 (Se p 60% and Sn s 25%) | 0.0309, 0.0856, 0.0424 | 0.0170 | 0.0471 | 0.0234 | weak |
| 2.112 | V3 (Se p 93%) | C1 (Se p 59% and Sn s 25%) | 0.0098, 0.0137, 0.0239 | 0.0054 | 0.0076 | 0.0133 | weak |
| 2.123 | V2 (Se p 95%) | C3 (Se p 60% and Sn s 24%) | 0.0210, 0.0074, 0.0401 | 0.0117 | 0.0041 | 0.0224 | weak |
| 2.190 | V1 (Se p 95%) | C4 (Se p 62% and Sn s 24%) | 0.0279, 0.0681, 0.0092 | 0.0160 | 0.0391 | 0.0053 | weak |
| 2.202 | V4 (Se p 95%) | C1 (Se p 59% and Sn s 25%) | 0.0253, 0.0184, 0.0246 | 0.0146 | 0.0106 | 0.0142 | weak |
| 2.209 | V3 (Se p 93%) | C2 (Se p 60% and Sn s 25%) | 0.0259, 0.1500, 0.0052 | 0.0150 | 0.0870 | 0.0030 | allowed |
| 2.235 | V3 (Se p 93%) | C3 (Se p 60% and Sn s 24%) | 0.0579, 0.0249, 0.0491 | 0.0340 | 0.0146 | 0.0288 | weak |
| 2.284 | V2 (Se p 95%) | C4 (Se p 62% and Sn s 24%) | 0.0404, 0.0373, 0.0099 | 0.0243 | 0.0223 | 0.0060 | weak |

At Γ:

| ΔE (eV) | From | To | r² along x, y, z (Å²) | f along x | f along y | f along z | Kind |
| --- | --- | --- | --- | --- | --- | --- | --- |
| 1.775 | V1 (Se p 94%) | C1 (Se p 50%, Sn s 21% and Se s 16%) | 2.1616, 0.0684, 0.6524 | 1.0070 | 0.0319 | 0.3039 | allowed |
| 1.930 | V1 (Se p 94%) | C2 (Se p 61% and Sn s 26%) | 0.0007, 0.0000, 0.0000 | 0.0004 | 0.0000 | 0.0000 | forbidden |
| 1.946 | V2 (Se p 95%) | C1 (Se p 50%, Sn s 21% and Se s 16%) | 0.2554, 0.0163, 1.1770 | 0.1305 | 0.0083 | 0.6011 | allowed |
| 1.991 | V3 (Se p 95%) | C1 (Se p 50%, Sn s 21% and Se s 16%) | 0.4248, 0.4441, 0.0675 | 0.2219 | 0.2320 | 0.0353 | allowed |
| 2.028 | V4 (Se p 94%) | C1 (Se p 50%, Sn s 21% and Se s 16%) | 0.1026, 0.3525, 0.0505 | 0.0546 | 0.1877 | 0.0269 | allowed |
| 2.093 | V5 (Se p 95%) | C1 (Se p 50%, Sn s 21% and Se s 16%) | 0.1029, 0.3584, 0.0146 | 0.0565 | 0.1969 | 0.0080 | allowed |
| 2.101 | V2 (Se p 95%) | C2 (Se p 61% and Sn s 26%) | 0.0193, 0.0000, 0.0191 | 0.0106 | 0.0000 | 0.0105 | weak |
| 2.141 | V1 (Se p 94%) | C3 (Se p 61% and Sn s 24%) | 0.0352, 0.0115, 0.0004 | 0.0198 | 0.0065 | 0.0002 | weak |
| 2.146 | V3 (Se p 95%) | C2 (Se p 61% and Sn s 26%) | 0.0312, 0.0008, 0.0244 | 0.0176 | 0.0004 | 0.0138 | weak |
| 2.160 | V6 (Se p 92%) | C1 (Se p 50%, Sn s 21% and Se s 16%) | 0.0354, 0.0009, 0.3950 | 0.0201 | 0.0005 | 0.2240 | allowed |
| 2.184 | V4 (Se p 94%) | C2 (Se p 61% and Sn s 26%) | 0.0032, 0.0193, 0.0057 | 0.0018 | 0.0111 | 0.0032 | weak |
| 2.195 | V7 (Se p 95%) | C1 (Se p 50%, Sn s 21% and Se s 16%) | 0.3116, 0.0059, 0.0015 | 0.1795 | 0.0034 | 0.0008 | allowed |

The lowest transition, at Γ, goes from Se p 94% to Se p 50%, Sn s 21% and Se s 16%. It is allowed, with f = 1.007 along x.

#### The spectrum

These are rows of VASP's imaginary part, every 0.1 eV and then every 0.5, on the 7×3×2 mesh, from just under the gap, before any shift.

```
  frequency dependent IMAGINARY DIELECTRIC FUNCTION (independent particle, no local field effects) density-density
     E(ev)      X         Y         Z
    1.500000    0.000000    0.000000    0.000000
    1.600000    0.000152    0.000061    0.000146
    1.700000    0.014786    0.004735    0.012055
    1.800000    0.239043    0.067425    0.158596
    1.900000    0.939552    0.331592    0.491669
    2.000000    1.527072    0.949809    0.865184
    2.100000    1.703260    1.486243    1.169216
    2.200000    1.905137    1.892998    1.337909
    2.300000    1.996036    2.326974    1.387488
    2.400000    2.429665    2.686187    1.569834
    2.500000    2.824941    3.107147    1.941201
    2.600000    2.905602    3.284908    1.962654
    2.700000    2.946312    3.552899    1.951240
    2.800000    2.729238    3.721534    2.102024
    2.900000    2.725484    3.687884    2.128713
    3.000000    2.819071    3.562636    2.015748
    3.100000    3.154302    3.571855    2.029810
    3.200000    3.482202    3.525408    2.197048
    3.300000    3.522706    3.452621    2.720777
    3.400000    3.215257    3.479898    3.303847
    3.500000    2.880109    3.694990    3.665977
    3.600000    2.975255    3.967885    3.580560
    3.700000    3.123208    4.210629    3.544153
    3.800000    3.328786    4.669001    3.623942
    3.900000    3.840101    5.320053    3.791674
    4.000000    3.992144    6.143923    4.244736
    4.100000    3.979686    7.087768    4.636657
    4.200000    4.041219    7.789793    4.912819
    4.300000    4.214672    8.568247    5.038951
    4.400000    4.210739    9.121491    5.059396
    4.500000    4.252913    8.964694    5.294217
    4.600000    4.394345    8.809784    5.592656
    4.700000    4.787753    8.765947    5.919514
    4.800000    5.238905    8.706393    6.322502
    4.900000    5.430341    8.901564    6.823369
    5.000000    5.663943    9.033979    7.438015
    5.100000    5.812900    9.470667    7.847780
    5.200000    5.912933    9.925539    8.217025
    5.300000    5.964609   10.105831    8.442690
    5.400000    6.135879   10.523014    8.450646
    5.500000    6.090812   10.456403    8.813000
    5.600000    5.690443   10.181993    9.069224
    5.700000    5.518639    9.661380    9.025914
    5.800000    5.603939    9.316955    9.060695
    5.900000    5.804221    9.208425    9.217993
    6.000000    5.905020    8.987889    9.455040
    6.100000    5.982722    8.669496    9.886372
    6.200000    6.087612    8.387640    9.689195
    6.300000    6.025410    8.210480    9.498146
    6.400000    5.962099    7.863317    9.523839
    6.500000    6.019637    7.357341    9.428226
    6.600000    5.881327    6.904405    9.136011
    6.700000    5.712952    6.578417    8.831070
    6.800000    5.842778    6.625962    8.514841
    6.900000    5.908134    6.600326    8.123559
    7.000000    5.743504    6.643159    7.670723
    7.100000    5.725317    6.810902    7.577071
    7.200000    5.791107    6.507311    7.655308
    7.300000    5.813420    6.182824    7.656968
    7.400000    5.878188    6.048642    7.966498
    7.500000    5.958842    5.914511    8.021183
    7.600000    5.894654    5.741414    7.716388
    7.700000    5.644404    5.719147    7.499509
    7.800000    5.364285    5.658208    7.161200
    7.900000    5.311117    5.635206    6.929204
    8.000000    5.285144    5.431651    6.574837
    8.100000    5.251623    5.007440    6.281014
    8.200000    5.250982    4.656118    5.959225
    8.300000    5.250383    4.432302    5.617681
    8.400000    5.138696    4.307514    5.497779
    8.500000    4.953651    4.194267    5.276411
    8.600000    4.902395    4.042200    4.896771
    8.700000    4.822211    3.964187    4.584274
    8.800000    4.767675    3.894122    4.293260
    8.900000    4.747543    3.704809    4.062469
    9.000000    4.769094    3.573203    3.901302
    9.100000    4.711751    3.535917    3.725954
    9.200000    4.665536    3.427289    3.522767
    9.300000    4.577479    3.276030    3.314281
    9.400000    4.412572    3.116900    3.169312
    9.500000    4.190716    3.004899    3.007475
    9.600000    4.045512    2.943409    2.887232
    9.700000    3.841360    2.910987    2.799067
    9.800000    3.770696    2.853816    2.699531
    9.900000    3.759293    2.767281    2.603337
   10.000000    3.632555    2.662145    2.497017
   10.100000    3.511635    2.588588    2.386574
   10.200000    3.395422    2.513231    2.321943
   10.300000    3.232758    2.422702    2.241088
   10.400000    3.096147    2.292689    2.132580
   10.500000    2.969246    2.186388    2.015946
   10.600000    2.852162    2.066197    1.947921
   10.700000    2.797699    1.965423    1.861244
   10.800000    2.729246    1.886668    1.756120
   10.900000    2.657437    1.855533    1.732636
   11.000000    2.541799    1.801163    1.659784
   11.100000    2.438502    1.731031    1.551472
   11.200000    2.411164    1.686629    1.497780
   11.300000    2.399584    1.635544    1.466562
   11.400000    2.364112    1.591129    1.434161
   11.500000    2.294429    1.504913    1.386113
   11.600000    2.194586    1.415197    1.337814
   11.700000    2.126119    1.371214    1.288936
   12.000000    1.938936    1.275477    1.226141
   12.500000    1.599051    1.148431    1.089917
   13.000000    1.366608    0.968843    0.940980
   13.500000    1.157659    0.818613    0.812689
   14.000000    0.970816    0.713481    0.722951
   14.500000    0.860361    0.684083    0.651772
   15.000000    0.745331    0.707010    0.620490
   15.500000    0.639650    0.580388    0.538429
   16.000000    0.579945    0.541862    0.479016
   16.500000    0.523784    0.473473    0.459832
   17.000000    0.486920    0.418808    0.412769
   17.500000    0.436397    0.377770    0.388959
   18.000000    0.398048    0.355268    0.347790
   18.500000    0.349000    0.318660    0.320514
   19.000000    0.309770    0.291629    0.286679
   19.500000    0.280984    0.259149    0.268520
   20.000000    0.259814    0.231219    0.246492
   20.500000    0.236481    0.217982    0.226902
   21.000000    0.212238    0.193503    0.206509
   21.500000    0.189929    0.179981    0.187798
   22.000000    0.178179    0.161252    0.169625
   22.500000    0.160706    0.149038    0.151775
   23.000000    0.143549    0.132775    0.137809
```

Every transition under 30 eV was moved up by the 0.608 eV that brings the gap to HSE06's, with its dipole kept, and ε₁ was found again. That takes the mean static permittivity from 6.45 to 5.87, with principal values from 5.40 to 6.52.

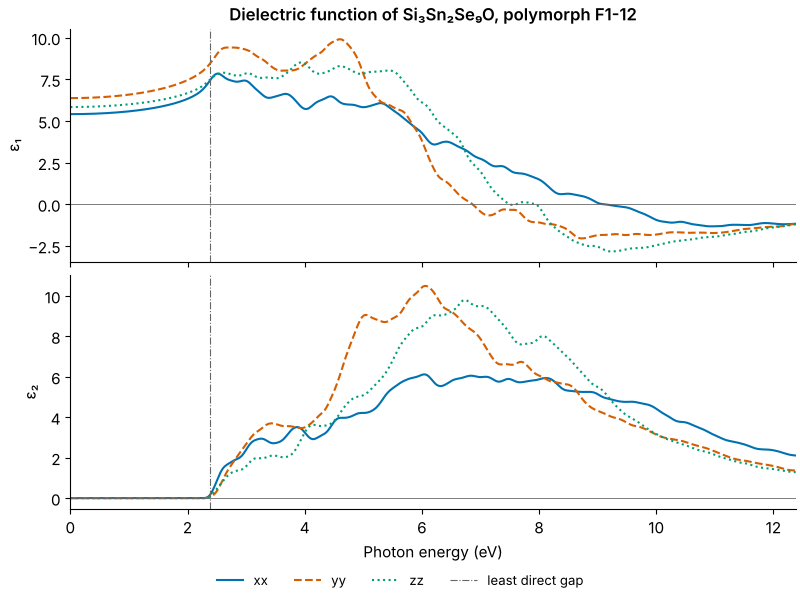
The real (top) and imaginary (bottom) diagonal parts of the dielectric tensor from independent transitions in r²SCAN+rVV10, moved up by 0.61 eV to HSE06's gap, smoothed by 0.05 eV.

The table gives the tensor that results, in the axes above, each value as a mean over 0.02 eV. The complex index is n + ik = √ε, the absorption coefficient is α = 4πk/λ, and the reflectance face on is |(√ε − 1)/(√ε + 1)|². In the table n, k and α are those of the mean of the tensor's diagonal, and R is the mean over its three principal polarisations.

| Energy (eV) | ε₁ xx | ε₁ yy | ε₁ zz | ε₁ xy | ε₁ xz | ε₁ yz | ε₂ xx | ε₂ yy | ε₂ zz | ε₂ xy | ε₂ xz | ε₂ yz | n | k | α (1/µm) | R (%) |
| --- | --- | --- | --- | --- | --- | --- | --- | --- | --- | --- | --- | --- | --- | --- | --- | --- |
| 0.0 | 5.41 | 6.37 | 5.84 | 0.02 | -0.04 | 0.31 | 0.00 | 0.00 | 0.00 | 0.00 | 0.00 | 0.00 | 2.423 | 0.000 | 0.00 | 17.2 |
| 0.5 | 5.45 | 6.42 | 5.87 | 0.02 | -0.04 | 0.32 | 0.00 | 0.00 | 0.00 | 0.00 | 0.00 | 0.00 | 2.432 | 0.000 | 0.00 | 17.4 |
| 1.0 | 5.58 | 6.58 | 6.00 | 0.01 | -0.05 | 0.34 | 0.00 | 0.00 | 0.00 | 0.00 | 0.00 | 0.00 | 2.460 | 0.000 | 0.00 | 17.8 |
| 1.4 | 5.76 | 6.81 | 6.18 | 0.01 | -0.06 | 0.37 | 0.00 | 0.00 | 0.00 | 0.00 | 0.00 | 0.00 | 2.500 | 0.000 | 0.00 | 18.3 |
| 1.5 | 5.83 | 6.88 | 6.23 | 0.01 | -0.06 | 0.38 | 0.00 | 0.00 | 0.00 | 0.00 | 0.00 | 0.00 | 2.513 | 0.000 | 0.00 | 18.5 |
| 1.6 | 5.90 | 6.97 | 6.30 | 0.01 | -0.07 | 0.39 | 0.00 | 0.00 | 0.00 | 0.00 | 0.00 | 0.00 | 2.528 | 0.000 | 0.00 | 18.7 |
| 1.7 | 5.98 | 7.07 | 6.38 | 0.00 | -0.08 | 0.40 | 0.00 | 0.00 | 0.00 | 0.00 | 0.00 | 0.00 | 2.545 | 0.000 | 0.00 | 18.9 |
| 1.8 | 6.08 | 7.18 | 6.46 | 0.00 | -0.09 | 0.42 | 0.00 | 0.00 | 0.00 | 0.00 | 0.00 | 0.00 | 2.564 | 0.000 | 0.00 | 19.2 |
| 1.9 | 6.19 | 7.30 | 6.56 | 0.00 | -0.10 | 0.44 | 0.00 | 0.00 | 0.00 | 0.00 | 0.00 | 0.00 | 2.585 | 0.000 | 0.00 | 19.5 |
| 2.0 | 6.32 | 7.45 | 6.67 | -0.01 | -0.12 | 0.45 | 0.00 | 0.00 | 0.00 | 0.00 | 0.00 | 0.00 | 2.610 | 0.000 | 0.00 | 19.8 |
| 2.1 | 6.49 | 7.62 | 6.80 | -0.01 | -0.14 | 0.48 | 0.00 | 0.00 | 0.00 | 0.00 | 0.00 | 0.00 | 2.640 | 0.000 | 0.00 | 20.2 |
| 2.2 | 6.70 | 7.83 | 6.97 | -0.02 | -0.18 | 0.50 | 0.00 | 0.00 | 0.00 | 0.00 | 0.00 | 0.00 | 2.677 | 0.000 | 0.00 | 20.7 |
| 2.3 | 7.01 | 8.11 | 7.21 | -0.02 | -0.27 | 0.52 | 0.00 | 0.00 | 0.00 | 0.00 | 0.00 | 0.00 | 2.728 | 0.000 | 0.00 | 21.4 |
| 2.4 | 7.53 | 8.50 | 7.55 | -0.03 | -0.43 | 0.55 | 0.20 | 0.06 | 0.13 | 0.05 | -0.14 | -0.04 | 2.803 | 0.023 | 0.56 | 22.4 |
| 2.5 | 7.91 | 9.02 | 7.81 | -0.15 | -0.39 | 0.68 | 0.85 | 0.30 | 0.45 | 0.07 | -0.50 | -0.08 | 2.873 | 0.093 | 2.36 | 23.4 |
| 2.6 | 7.70 | 9.41 | 7.92 | -0.23 | 0.03 | 0.79 | 1.52 | 0.90 | 0.83 | -0.04 | -0.69 | -0.01 | 2.895 | 0.187 | 4.93 | 23.8 |
| 2.7 | 7.46 | 9.40 | 7.86 | -0.29 | 0.33 | 0.92 | 1.69 | 1.45 | 1.16 | -0.17 | -0.38 | 0.04 | 2.881 | 0.249 | 6.81 | 23.7 |
| 2.8 | 7.36 | 9.42 | 7.73 | -0.22 | 0.26 | 1.08 | 1.90 | 1.86 | 1.34 | -0.41 | -0.19 | 0.25 | 2.874 | 0.296 | 8.39 | 23.7 |
| 2.9 | 7.37 | 9.38 | 7.71 | -0.01 | 0.22 | 1.05 | 1.98 | 2.28 | 1.37 | -0.48 | -0.03 | 0.44 | 2.873 | 0.326 | 9.60 | 23.8 |
| 3.0 | 7.47 | 9.29 | 7.89 | 0.13 | 0.01 | 1.10 | 2.39 | 2.66 | 1.54 | -0.50 | -0.09 | 0.69 | 2.891 | 0.380 | 11.54 | 24.2 |
| 3.1 | 7.14 | 9.12 | 7.82 | 0.40 | 0.17 | 0.85 | 2.82 | 3.09 | 1.92 | -0.48 | -0.23 | 0.98 | 2.869 | 0.455 | 14.28 | 24.3 |
| 3.2 | 6.82 | 8.83 | 7.58 | 0.54 | 0.24 | 0.61 | 2.91 | 3.31 | 1.99 | -0.20 | -0.03 | 0.95 | 2.824 | 0.485 | 15.72 | 23.9 |
| 3.3 | 6.49 | 8.68 | 7.60 | 0.44 | 0.09 | 0.54 | 2.96 | 3.54 | 1.96 | 0.00 | 0.04 | 0.97 | 2.800 | 0.503 | 16.83 | 23.8 |
| 3.4 | 6.35 | 8.35 | 7.62 | 0.36 | 0.04 | 0.36 | 2.73 | 3.71 | 2.09 | 0.01 | -0.01 | 1.06 | 2.775 | 0.512 | 17.64 | 23.5 |
| 3.5 | 6.47 | 8.09 | 7.54 | 0.37 | 0.01 | 0.10 | 2.71 | 3.68 | 2.12 | 0.06 | 0.01 | 0.98 | 2.763 | 0.514 | 18.23 | 23.4 |
| 3.6 | 6.57 | 8.00 | 7.63 | 0.35 | -0.09 | 0.03 | 2.80 | 3.56 | 2.01 | 0.12 | -0.04 | 0.76 | 2.767 | 0.504 | 18.38 | 23.4 |
| 3.7 | 6.66 | 8.04 | 7.88 | 0.30 | -0.16 | 0.04 | 3.11 | 3.57 | 2.03 | 0.22 | -0.15 | 0.72 | 2.792 | 0.520 | 19.51 | 23.9 |
| 3.8 | 6.41 | 8.03 | 8.24 | 0.15 | -0.12 | -0.05 | 3.47 | 3.54 | 2.19 | 0.26 | -0.38 | 0.65 | 2.803 | 0.546 | 21.04 | 24.2 |
| 3.9 | 5.98 | 8.13 | 8.53 | 0.07 | 0.13 | -0.12 | 3.54 | 3.46 | 2.67 | 0.13 | -0.47 | 0.49 | 2.807 | 0.575 | 22.72 | 24.4 |
| 4.0 | 5.67 | 8.42 | 8.49 | 0.17 | 0.30 | -0.11 | 3.26 | 3.47 | 3.26 | 0.11 | -0.39 | 0.20 | 2.807 | 0.593 | 24.04 | 24.3 |
| 4.1 | 5.81 | 8.70 | 8.11 | 0.12 | 0.45 | 0.22 | 2.90 | 3.67 | 3.66 | 0.20 | -0.29 | -0.09 | 2.812 | 0.606 | 25.18 | 24.4 |
| 4.2 | 6.15 | 8.97 | 7.82 | 0.04 | 0.47 | 0.69 | 2.95 | 3.96 | 3.59 | 0.16 | -0.07 | -0.03 | 2.833 | 0.617 | 26.27 | 24.7 |
| 4.3 | 6.26 | 9.13 | 7.86 | 0.04 | 0.38 | 1.01 | 3.12 | 4.20 | 3.55 | 0.08 | 0.00 | 0.28 | 2.855 | 0.635 | 27.66 | 25.0 |
| 4.4 | 6.47 | 9.59 | 7.96 | 0.13 | 0.36 | 1.09 | 3.31 | 4.60 | 3.62 | 0.11 | 0.02 | 0.64 | 2.906 | 0.661 | 29.48 | 25.6 |
| 4.5 | 6.46 | 9.77 | 8.18 | 0.04 | 0.34 | 1.16 | 3.82 | 5.28 | 3.76 | 0.17 | 0.10 | 0.94 | 2.944 | 0.728 | 33.19 | 26.5 |
| 4.6 | 6.09 | 9.97 | 8.32 | -0.02 | 0.27 | 1.12 | 3.99 | 6.04 | 4.20 | 0.11 | 0.09 | 1.42 | 2.961 | 0.801 | 37.34 | 27.1 |
| 4.7 | 5.99 | 9.75 | 8.22 | -0.02 | 0.33 | 0.74 | 3.96 | 7.00 | 4.60 | 0.03 | 0.12 | 1.82 | 2.959 | 0.877 | 41.76 | 27.6 |
| 4.8 | 5.99 | 9.35 | 8.04 | 0.04 | 0.26 | 0.32 | 4.03 | 7.75 | 4.90 | -0.03 | 0.24 | 1.87 | 2.946 | 0.943 | 45.88 | 28.0 |
| 4.9 | 5.91 | 8.80 | 7.83 | 0.13 | 0.12 | 0.08 | 4.21 | 8.53 | 5.03 | -0.02 | 0.23 | 1.82 | 2.923 | 1.013 | 50.32 | 28.4 |
| 5.0 | 5.80 | 7.83 | 7.83 | 0.18 | 0.09 | -0.04 | 4.20 | 9.10 | 5.06 | 0.06 | 0.07 | 1.91 | 2.878 | 1.063 | 53.88 | 28.5 |
| 5.1 | 5.88 | 6.92 | 7.95 | 0.10 | 0.22 | -0.39 | 4.24 | 9.01 | 5.28 | 0.15 | 0.05 | 2.05 | 2.845 | 1.086 | 56.11 | 28.7 |
| 5.2 | 5.99 | 6.49 | 7.96 | 0.02 | 0.27 | -0.81 | 4.40 | 8.85 | 5.59 | -0.01 | 0.11 | 1.99 | 2.836 | 1.107 | 58.35 | 29.1 |
| 5.3 | 6.10 | 6.11 | 7.98 | 0.23 | 0.29 | -1.22 | 4.74 | 8.75 | 5.87 | -0.02 | 0.22 | 1.71 | 2.834 | 1.139 | 61.17 | 29.6 |
| 5.4 | 5.95 | 6.03 | 8.03 | 0.24 | 0.18 | -1.37 | 5.19 | 8.68 | 6.25 | 0.13 | 0.33 | 1.24 | 2.839 | 1.181 | 64.64 | 30.0 |
| 5.5 | 5.66 | 5.84 | 8.03 | 0.21 | 0.03 | -1.16 | 5.43 | 8.90 | 6.79 | 0.19 | 0.28 | 0.94 | 2.837 | 1.240 | 69.15 | 30.4 |
| 5.6 | 5.43 | 5.68 | 7.78 | 0.11 | 0.01 | -1.08 | 5.64 | 9.01 | 7.41 | 0.23 | 0.17 | 1.00 | 2.826 | 1.301 | 73.87 | 30.9 |
| 5.7 | 5.13 | 5.57 | 7.32 | 0.10 | 0.08 | -1.19 | 5.81 | 9.43 | 7.84 | 0.12 | 0.12 | 0.90 | 2.808 | 1.370 | 79.16 | 31.5 |
| 5.8 | 4.84 | 5.01 | 6.95 | 0.20 | 0.11 | -1.13 | 5.93 | 9.92 | 8.18 | 0.18 | 0.15 | 0.76 | 2.773 | 1.445 | 84.92 | 32.0 |
| 5.9 | 4.57 | 4.48 | 6.39 | 0.15 | 0.12 | -1.02 | 5.97 | 10.08 | 8.43 | 0.27 | 0.13 | 0.79 | 2.720 | 1.500 | 89.70 | 32.3 |
| 6.0 | 4.32 | 3.87 | 6.11 | 0.12 | 0.22 | -1.15 | 6.11 | 10.47 | 8.44 | 0.31 | 0.17 | 1.02 | 2.681 | 1.556 | 94.60 | 32.8 |
| 6.1 | 3.81 | 2.91 | 5.89 | -0.01 | 0.21 | -1.53 | 6.11 | 10.49 | 8.79 | 0.36 | 0.34 | 0.91 | 2.613 | 1.619 | 100.12 | 33.4 |
| 6.2 | 3.54 | 2.14 | 5.32 | -0.07 | 0.03 | -1.64 | 5.73 | 10.22 | 9.07 | 0.24 | 0.36 | 0.69 | 2.527 | 1.650 | 103.69 | 33.4 |
| 6.3 | 3.67 | 1.55 | 4.85 | -0.02 | 0.06 | -1.79 | 5.50 | 9.70 | 9.02 | 0.25 | 0.21 | 0.50 | 2.460 | 1.641 | 104.80 | 33.2 |
| 6.4 | 3.78 | 1.41 | 4.62 | -0.11 | 0.20 | -1.87 | 5.60 | 9.34 | 9.06 | 0.26 | 0.32 | 0.18 | 2.440 | 1.639 | 106.32 | 33.2 |
| 6.5 | 3.71 | 1.09 | 4.32 | -0.14 | 0.11 | -1.76 | 5.80 | 9.24 | 9.22 | 0.21 | 0.50 | -0.09 | 2.416 | 1.674 | 110.26 | 33.7 |
| 6.6 | 3.49 | 0.67 | 4.07 | -0.21 | 0.00 | -1.71 | 5.90 | 9.00 | 9.41 | 0.11 | 0.53 | -0.17 | 2.377 | 1.705 | 114.06 | 34.1 |
| 6.7 | 3.35 | 0.36 | 3.50 | -0.10 | -0.10 | -1.79 | 5.95 | 8.67 | 9.85 | -0.03 | 0.64 | -0.39 | 2.335 | 1.747 | 118.63 | 34.7 |
| 6.8 | 3.14 | 0.17 | 2.70 | 0.04 | -0.39 | -1.65 | 6.06 | 8.39 | 9.71 | 0.02 | 0.64 | -0.76 | 2.270 | 1.774 | 122.30 | 35.0 |
| 6.9 | 2.86 | -0.11 | 2.32 | 0.04 | -0.57 | -1.38 | 6.04 | 8.22 | 9.49 | 0.10 | 0.45 | -0.91 | 2.212 | 1.789 | 125.14 | 35.1 |
| 7.0 | 2.74 | -0.46 | 2.00 | 0.05 | -0.64 | -1.18 | 5.96 | 7.90 | 9.50 | 0.07 | 0.26 | -0.97 | 2.161 | 1.801 | 127.80 | 35.3 |
| 7.1 | 2.55 | -0.68 | 1.41 | 0.12 | -0.68 | -1.01 | 6.02 | 7.41 | 9.47 | 0.15 | 0.04 | -1.00 | 2.099 | 1.819 | 130.87 | 35.6 |
| 7.2 | 2.29 | -0.67 | 0.89 | 0.08 | -0.56 | -0.88 | 5.91 | 6.94 | 9.18 | 0.23 | -0.18 | -1.04 | 2.028 | 1.810 | 132.10 | 35.3 |
| 7.3 | 2.27 | -0.45 | 0.54 | 0.07 | -0.40 | -0.74 | 5.72 | 6.59 | 8.85 | 0.23 | -0.27 | -1.11 | 1.986 | 1.776 | 131.41 | 34.5 |
| 7.4 | 2.30 | -0.27 | 0.23 | 0.06 | -0.24 | -0.48 | 5.84 | 6.63 | 8.54 | 0.34 | -0.33 | -1.15 | 1.974 | 1.774 | 133.04 | 34.3 |
| 7.5 | 2.03 | -0.36 | -0.04 | -0.10 | -0.05 | -0.25 | 5.92 | 6.60 | 8.15 | 0.42 | -0.27 | -0.99 | 1.931 | 1.784 | 135.65 | 34.5 |
| 7.6 | 1.86 | -0.30 | -0.04 | -0.26 | 0.04 | -0.18 | 5.75 | 6.61 | 7.70 | 0.33 | -0.16 | -0.75 | 1.899 | 1.761 | 135.64 | 34.0 |
| 7.7 | 1.86 | -0.60 | 0.15 | -0.28 | 0.08 | -0.30 | 5.72 | 6.80 | 7.57 | 0.16 | -0.01 | -0.61 | 1.895 | 1.767 | 137.88 | 34.3 |
| 7.8 | 1.77 | -0.98 | 0.11 | -0.21 | 0.00 | -0.38 | 5.78 | 6.55 | 7.65 | 0.09 | 0.14 | -0.63 | 1.866 | 1.784 | 141.06 | 34.9 |
| 7.9 | 1.63 | -1.10 | 0.04 | -0.13 | -0.17 | -0.48 | 5.81 | 6.22 | 7.66 | 0.03 | 0.17 | -0.67 | 1.838 | 1.786 | 142.97 | 35.1 |
| 8.0 | 1.51 | -1.07 | -0.09 | -0.01 | -0.26 | -0.56 | 5.87 | 6.06 | 7.95 | 0.12 | 0.06 | -0.86 | 1.835 | 1.804 | 146.30 | 35.5 |
| 8.1 | 1.25 | -1.20 | -0.74 | -0.07 | -0.28 | -0.43 | 5.95 | 5.93 | 8.05 | 0.21 | -0.02 | -1.12 | 1.791 | 1.854 | 152.22 | 36.6 |
| 8.2 | 0.92 | -1.19 | -1.17 | -0.09 | -0.27 | -0.12 | 5.91 | 5.75 | 7.74 | 0.22 | -0.13 | -1.26 | 1.733 | 1.866 | 155.07 | 36.9 |
| 8.3 | 0.63 | -1.26 | -1.51 | -0.15 | -0.13 | 0.26 | 5.67 | 5.73 | 7.50 | 0.28 | -0.19 | -1.14 | 1.678 | 1.878 | 157.96 | 37.0 |
| 8.4 | 0.59 | -1.36 | -1.77 | -0.22 | -0.12 | 0.38 | 5.38 | 5.65 | 7.18 | 0.24 | -0.05 | -0.83 | 1.625 | 1.867 | 158.99 | 37.1 |
| 8.5 | 0.65 | -1.56 | -1.98 | -0.25 | -0.25 | 0.32 | 5.31 | 5.63 | 6.95 | 0.25 | -0.14 | -0.68 | 1.593 | 1.871 | 161.18 | 37.6 |
| 8.6 | 0.58 | -1.87 | -2.24 | -0.35 | -0.13 | 0.28 | 5.29 | 5.45 | 6.61 | 0.22 | -0.25 | -0.63 | 1.537 | 1.882 | 164.03 | 38.4 |
| 8.7 | 0.52 | -2.08 | -2.35 | -0.41 | -0.09 | 0.30 | 5.25 | 5.05 | 6.30 | 0.11 | -0.22 | -0.62 | 1.480 | 1.869 | 164.77 | 38.9 |
| 8.8 | 0.43 | -2.03 | -2.51 | -0.35 | 0.00 | 0.35 | 5.25 | 4.68 | 5.98 | 0.00 | -0.28 | -0.58 | 1.434 | 1.850 | 165.05 | 39.1 |
| 8.9 | 0.28 | -1.93 | -2.50 | -0.29 | 0.10 | 0.40 | 5.26 | 4.45 | 5.64 | 0.00 | -0.21 | -0.50 | 1.399 | 1.828 | 164.92 | 39.0 |
| 9.0 | 0.06 | -1.85 | -2.53 | -0.29 | 0.12 | 0.35 | 5.16 | 4.32 | 5.51 | -0.02 | -0.15 | -0.40 | 1.371 | 1.822 | 166.19 | 39.1 |
| 9.1 | 0.00 | -1.84 | -2.72 | -0.28 | 0.20 | 0.33 | 4.96 | 4.21 | 5.30 | -0.03 | -0.09 | -0.45 | 1.330 | 1.814 | 167.27 | 39.3 |
| 9.2 | -0.04 | -1.83 | -2.85 | -0.30 | 0.18 | 0.46 | 4.91 | 4.06 | 4.93 | -0.06 | 0.07 | -0.42 | 1.288 | 1.798 | 167.69 | 39.6 |
| 9.3 | -0.10 | -1.78 | -2.82 | -0.26 | 0.05 | 0.46 | 4.82 | 3.96 | 4.59 | -0.15 | 0.14 | -0.25 | 1.256 | 1.774 | 167.25 | 39.6 |
| 9.4 | -0.14 | -1.83 | -2.79 | -0.14 | -0.03 | 0.37 | 4.77 | 3.90 | 4.31 | -0.13 | 0.10 | -0.20 | 1.229 | 1.760 | 167.64 | 39.8 |
| 9.5 | -0.19 | -1.86 | -2.69 | -0.16 | -0.08 | 0.35 | 4.75 | 3.72 | 4.08 | -0.03 | 0.10 | -0.22 | 1.202 | 1.740 | 167.50 | 39.9 |
| 9.6 | -0.31 | -1.80 | -2.64 | -0.24 | -0.13 | 0.40 | 4.78 | 3.58 | 3.92 | -0.04 | 0.03 | -0.19 | 1.185 | 1.728 | 168.12 | 39.9 |
| 9.7 | -0.47 | -1.78 | -2.64 | -0.25 | -0.13 | 0.38 | 4.71 | 3.54 | 3.75 | -0.12 | -0.01 | -0.10 | 1.160 | 1.724 | 169.50 | 40.3 |
| 9.8 | -0.58 | -1.84 | -2.62 | -0.21 | -0.12 | 0.32 | 4.66 | 3.44 | 3.54 | -0.17 | -0.07 | -0.07 | 1.128 | 1.718 | 170.66 | 40.9 |
| 9.9 | -0.77 | -1.85 | -2.54 | -0.14 | -0.08 | 0.28 | 4.59 | 3.29 | 3.33 | -0.18 | -0.09 | -0.07 | 1.093 | 1.708 | 171.41 | 41.3 |
| 10.0 | -0.95 | -1.83 | -2.46 | -0.13 | -0.03 | 0.29 | 4.43 | 3.13 | 3.18 | -0.15 | -0.09 | -0.10 | 1.057 | 1.693 | 171.54 | 41.5 |
| 10.1 | -1.04 | -1.76 | -2.39 | -0.13 | -0.01 | 0.30 | 4.21 | 3.02 | 3.02 | -0.16 | -0.05 | -0.06 | 1.025 | 1.667 | 170.65 | 41.4 |
| 10.2 | -1.09 | -1.70 | -2.30 | -0.11 | -0.05 | 0.28 | 4.06 | 2.95 | 2.90 | -0.18 | -0.02 | -0.05 | 1.004 | 1.645 | 170.04 | 41.2 |
| 10.3 | -1.12 | -1.68 | -2.23 | -0.06 | -0.06 | 0.30 | 3.86 | 2.91 | 2.81 | -0.19 | -0.05 | -0.05 | 0.982 | 1.625 | 169.61 | 41.0 |
| 10.4 | -1.03 | -1.69 | -2.19 | -0.03 | -0.06 | 0.32 | 3.76 | 2.85 | 2.70 | -0.15 | -0.05 | 0.00 | 0.968 | 1.605 | 169.16 | 40.9 |
| 10.5 | -1.10 | -1.71 | -2.14 | -0.03 | -0.07 | 0.29 | 3.76 | 2.78 | 2.61 | -0.12 | -0.07 | 0.06 | 0.954 | 1.600 | 170.26 | 41.2 |
| 10.6 | -1.19 | -1.71 | -2.12 | -0.03 | -0.06 | 0.25 | 3.64 | 2.67 | 2.51 | -0.12 | -0.11 | 0.07 | 0.924 | 1.591 | 170.92 | 41.7 |
| 10.7 | -1.24 | -1.70 | -2.05 | -0.02 | -0.04 | 0.24 | 3.51 | 2.59 | 2.39 | -0.11 | -0.11 | 0.08 | 0.900 | 1.573 | 170.58 | 41.8 |
| 10.8 | -1.29 | -1.70 | -1.99 | -0.02 | -0.02 | 0.22 | 3.41 | 2.51 | 2.33 | -0.10 | -0.14 | 0.12 | 0.881 | 1.561 | 170.84 | 42.0 |
| 10.9 | -1.34 | -1.72 | -1.98 | -0.01 | 0.02 | 0.17 | 3.25 | 2.43 | 2.25 | -0.10 | -0.13 | 0.15 | 0.852 | 1.551 | 171.37 | 42.5 |
| 11.0 | -1.32 | -1.73 | -1.96 | 0.00 | 0.04 | 0.11 | 3.11 | 2.31 | 2.14 | -0.06 | -0.13 | 0.15 | 0.822 | 1.532 | 170.76 | 42.9 |
| 11.1 | -1.33 | -1.71 | -1.90 | -0.05 | 0.08 | 0.07 | 2.98 | 2.19 | 2.02 | -0.05 | -0.11 | 0.10 | 0.795 | 1.509 | 169.81 | 43.1 |
| 11.2 | -1.27 | -1.67 | -1.83 | -0.06 | 0.09 | 0.08 | 2.85 | 2.07 | 1.95 | -0.09 | -0.07 | 0.08 | 0.774 | 1.480 | 167.98 | 42.9 |
| 11.3 | -1.23 | -1.62 | -1.80 | -0.03 | 0.09 | 0.08 | 2.80 | 1.97 | 1.87 | -0.11 | -0.03 | 0.08 | 0.759 | 1.458 | 167.04 | 42.9 |
| 11.4 | -1.24 | -1.54 | -1.73 | 0.00 | 0.06 | 0.07 | 2.74 | 1.89 | 1.77 | -0.09 | 0.00 | 0.07 | 0.744 | 1.433 | 165.56 | 42.7 |
| 11.5 | -1.24 | -1.49 | -1.66 | -0.01 | 0.03 | 0.07 | 2.66 | 1.86 | 1.74 | -0.07 | -0.01 | 0.05 | 0.737 | 1.416 | 165.03 | 42.3 |
| 11.6 | -1.26 | -1.47 | -1.65 | -0.01 | 0.04 | 0.09 | 2.55 | 1.81 | 1.67 | -0.06 | -0.04 | 0.06 | 0.715 | 1.404 | 165.08 | 42.7 |
| 11.7 | -1.20 | -1.43 | -1.59 | -0.03 | 0.06 | 0.07 | 2.44 | 1.74 | 1.56 | -0.05 | -0.02 | 0.08 | 0.695 | 1.375 | 163.03 | 42.6 |
| 11.8 | -1.14 | -1.39 | -1.50 | -0.04 | 0.05 | 0.07 | 2.41 | 1.69 | 1.50 | -0.07 | 0.00 | 0.08 | 0.692 | 1.349 | 161.36 | 42.1 |
| 11.9 | -1.13 | -1.36 | -1.43 | -0.04 | 0.04 | 0.05 | 2.40 | 1.64 | 1.47 | -0.07 | 0.01 | 0.10 | 0.688 | 1.335 | 161.00 | 41.8 |
| 12.0 | -1.16 | -1.35 | -1.39 | -0.03 | 0.03 | 0.01 | 2.37 | 1.60 | 1.44 | -0.09 | 0.01 | 0.09 | 0.678 | 1.327 | 161.41 | 41.9 |
| 12.1 | -1.19 | -1.34 | -1.35 | -0.02 | 0.02 | 0.01 | 2.30 | 1.51 | 1.39 | -0.08 | 0.01 | 0.05 | 0.659 | 1.316 | 161.35 | 42.3 |
| 12.2 | -1.21 | -1.29 | -1.31 | -0.03 | 0.03 | 0.03 | 2.21 | 1.42 | 1.34 | -0.07 | 0.01 | 0.05 | 0.640 | 1.295 | 160.12 | 42.5 |
| 12.3 | -1.18 | -1.21 | -1.25 | -0.04 | 0.03 | 0.01 | 2.13 | 1.37 | 1.29 | -0.09 | 0.03 | 0.05 | 0.630 | 1.268 | 158.09 | 42.0 |
| 12.5 | -1.19 | -1.13 | -1.16 | 0.00 | -0.04 | 0.01 | 1.99 | 1.32 | 1.27 | -0.10 | 0.02 | 0.05 | 0.616 | 1.241 | 157.22 | 41.5 |
| 13.0 | -1.13 | -0.99 | -1.01 | 0.01 | -0.02 | -0.01 | 1.69 | 1.19 | 1.13 | -0.07 | -0.04 | 0.04 | 0.571 | 1.171 | 154.29 | 41.0 |
| 13.5 | -0.99 | -0.89 | -0.85 | 0.04 | 0.01 | -0.01 | 1.41 | 1.02 | 0.95 | -0.06 | -0.04 | 0.01 | 0.519 | 1.085 | 148.50 | 40.9 |
| 14.0 | -0.91 | -0.73 | -0.73 | 0.04 | 0.03 | -0.01 | 1.24 | 0.84 | 0.85 | -0.03 | -0.03 | 0.00 | 0.483 | 1.012 | 143.64 | 40.4 |
| 14.5 | -0.75 | -0.57 | -0.59 | 0.03 | 0.05 | 0.01 | 1.02 | 0.72 | 0.74 | -0.03 | 0.01 | 0.00 | 0.450 | 0.917 | 134.72 | 39.0 |
| 15.0 | -0.64 | -0.42 | -0.46 | 0.04 | 0.01 | 0.02 | 0.89 | 0.68 | 0.65 | -0.02 | 0.03 | 0.00 | 0.442 | 0.837 | 127.29 | 36.4 |
| 15.5 | -0.54 | -0.36 | -0.39 | 0.03 | -0.01 | 0.03 | 0.78 | 0.72 | 0.64 | 0.00 | 0.00 | 0.04 | 0.449 | 0.793 | 124.58 | 34.2 |
| 16.0 | -0.44 | -0.33 | -0.32 | 0.02 | 0.02 | 0.00 | 0.66 | 0.60 | 0.55 | -0.01 | -0.01 | 0.03 | 0.414 | 0.732 | 118.73 | 34.6 |
| 16.5 | -0.32 | -0.24 | -0.23 | 0.02 | 0.00 | -0.01 | 0.59 | 0.54 | 0.48 | -0.01 | 0.00 | 0.02 | 0.411 | 0.657 | 109.94 | 32.1 |
| 17.0 | -0.24 | -0.19 | -0.14 | 0.02 | 0.00 | -0.02 | 0.54 | 0.49 | 0.46 | 0.00 | 0.00 | 0.01 | 0.412 | 0.603 | 103.90 | 30.0 |
| 17.5 | -0.17 | -0.13 | -0.09 | 0.02 | 0.01 | -0.02 | 0.50 | 0.43 | 0.42 | 0.00 | 0.00 | 0.00 | 0.412 | 0.547 | 96.95 | 28.1 |
| 18.0 | -0.11 | -0.06 | -0.04 | 0.01 | 0.00 | -0.01 | 0.45 | 0.38 | 0.39 | 0.01 | 0.00 | 0.00 | 0.414 | 0.490 | 89.37 | 26.0 |
| 18.5 | -0.06 | 0.00 | 0.01 | 0.01 | 0.00 | -0.01 | 0.41 | 0.36 | 0.35 | 0.01 | 0.00 | 0.00 | 0.423 | 0.444 | 83.22 | 23.8 |
| 19.0 | -0.01 | 0.04 | 0.06 | 0.01 | 0.00 | -0.01 | 0.36 | 0.33 | 0.32 | 0.00 | 0.00 | 0.00 | 0.429 | 0.393 | 75.74 | 21.9 |
| 19.5 | 0.04 | 0.08 | 0.10 | 0.01 | 0.00 | 0.00 | 0.32 | 0.30 | 0.30 | 0.01 | 0.00 | 0.00 | 0.441 | 0.347 | 68.64 | 19.7 |
| 20.0 | 0.09 | 0.12 | 0.15 | 0.01 | 0.01 | -0.01 | 0.29 | 0.27 | 0.27 | 0.00 | 0.00 | 0.00 | 0.460 | 0.301 | 61.06 | 17.2 |
| 20.5 | 0.14 | 0.17 | 0.18 | 0.00 | 0.00 | -0.01 | 0.27 | 0.24 | 0.25 | 0.00 | 0.00 | 0.00 | 0.482 | 0.261 | 54.30 | 14.9 |
| 21.0 | 0.19 | 0.21 | 0.22 | 0.01 | 0.00 | 0.00 | 0.24 | 0.22 | 0.23 | 0.00 | 0.00 | 0.00 | 0.506 | 0.228 | 48.59 | 12.8 |
| 21.5 | 0.22 | 0.24 | 0.25 | 0.00 | 0.00 | 0.00 | 0.21 | 0.20 | 0.21 | 0.01 | 0.00 | -0.01 | 0.524 | 0.198 | 43.15 | 11.3 |
| 22.0 | 0.25 | 0.28 | 0.28 | 0.00 | 0.00 | 0.00 | 0.20 | 0.18 | 0.19 | 0.01 | 0.00 | 0.00 | 0.548 | 0.172 | 38.46 | 9.6 |
| 22.5 | 0.29 | 0.31 | 0.31 | 0.00 | 0.01 | 0.00 | 0.18 | 0.16 | 0.17 | 0.00 | 0.00 | 0.00 | 0.570 | 0.152 | 34.71 | 8.4 |
| 23.0 | 0.32 | 0.34 | 0.34 | 0.00 | 0.00 | 0.00 | 0.17 | 0.15 | 0.16 | 0.00 | 0.00 | 0.00 | 0.590 | 0.134 | 31.29 | 7.3 |
| 23.5 | 0.35 | 0.36 | 0.37 | 0.00 | 0.00 | 0.00 | 0.15 | 0.14 | 0.14 | 0.00 | 0.00 | 0.00 | 0.610 | 0.115 | 27.48 | 6.3 |

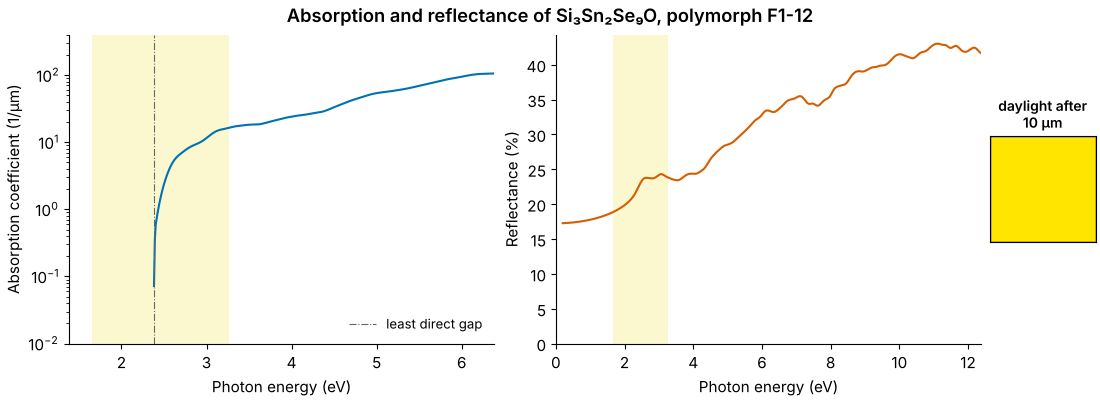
The absorption coefficient of the mean permittivity (left), and the reflectance face on as a mean over polarisations, smoothed by 0.05 eV (middle), moved up by 0.61 eV to HSE06's gap. Yellow marks the visible range. The square is the colour of daylight after 10 µm of the crystal, with no loss to reflection.

Daylight that has passed 10 µm of the crystal has the CIELAB coordinates L* 92, a* -1, b* 144, which is yellow. With no shift it has L* 0, a* 4, b* 1, which is black. Daylight and the eye are the CIE's standards, D65 and the observer of 1931.

These are the most prominent peaks of the mean ε₂ between bands below 12 eV, after smoothing by 0.1 eV. The shares are those of the transitions within 0.25 eV of each, by the shells on which they start and end.

| Energy (eV) | ε₂ | Largest shares |
| --- | --- | --- |
| 6.10 | 8.36 | Se p → Se p 31%, Se p → Sn p 16% and Se p → Si p 8% |

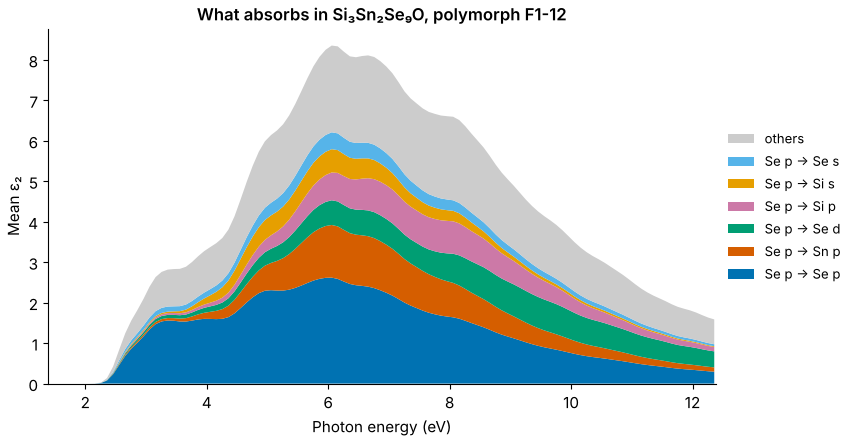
The mean ε₂, moved up by 0.61 eV to HSE06's gap, smoothed by 0.1 eV and split by the shells on which its transitions start and end. The shares are those at the coarser mesh's points, by the states' weights in the atoms' spheres.

#### Energy loss and films

A fast electron loses energy in proportion to −Im(1/ε), which peaks at a plasmon, where ε₁ passes through zero. A peak at which ε₁ stays far from zero comes from transitions between bands, and the main plasmon can lie above the range shown. Local fields, which are left out, move such peaks, and transitions above 30 eV count here only by their static part.

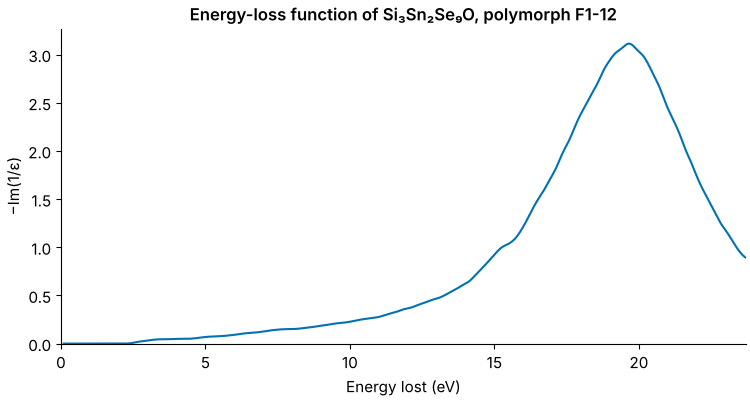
The loss function of the mean permittivity, as fast electrons would see it at small angles, moved up by 0.61 eV to HSE06's gap, smoothed by 0.1 eV.

| Peak (eV) | −Im(1/ε) | ε₁ there | ε₂ there |
| --- | --- | --- | --- |
| 19.66 | 3.11 | 0.09 | 0.29 |

A free-standing film of thickness d passes the share |(1 − r²) e^(iδ) / (1 − r² e^(2iδ))|² of the light, with r = (√ε − 1)/(√ε + 1) and δ = 2π √ε d/λ. The table gives it in %, for the mean permittivity.

| Wavelength (nm) | 50 nm | 200 nm | 1000 nm |
| --- | --- | --- | --- |
| 193 | 0.3 | 0.0 | 0.0 |
| 248 | 3.9 | 0.0 | 0.0 |
| 355 | 26.5 | 1.6 | 0.0 |
| 405 | 29.5 | 4.2 | 0.0 |
| 486 | 36.0 | 23.6 | 1.5 |
| 589 | 44.5 | 68.3 | 98.9 |
| 656 | 48.2 | 46.7 | 84.9 |
| 1064 | 67.7 | 95.2 | 54.1 |
| 1550 | 81.0 | 53.4 | 81.2 |
| 2500 | 91.5 | 52.6 | 97.1 |

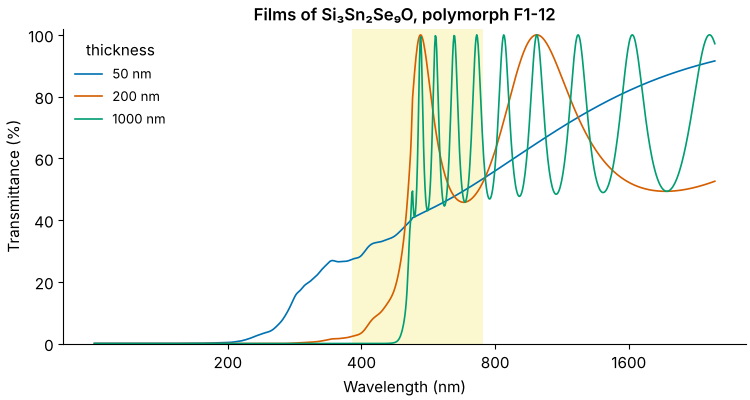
The transmittance of free-standing films of fine grains, with their interference fringes, moved up by 0.61 eV to HSE06's gap. Yellow marks the visible range.

#### Refractive index

Under the gap the principal indices are the roots of the tensor's eigenvalues, and the birefringence is the greatest less the least. The lattice's part, which lowers the index in the infrared, is left out.

| Wavelength (nm) | Least | Middle | Greatest | Mean | Birefringence |
| --- | --- | --- | --- | --- | --- |
| 589 | 2.531 | 2.584 | 2.802 | 2.639 | 0.271 |
| 656 | 2.478 | 2.527 | 2.737 | 2.580 | 0.259 |
| 1064 | 2.374 | 2.431 | 2.612 | 2.472 | 0.239 |
| 1550 | 2.347 | 2.407 | 2.580 | 2.444 | 0.233 |
| 2500 | 2.333 | 2.394 | 2.563 | 2.430 | 0.230 |
| 5000 | 2.327 | 2.389 | 2.555 | 2.423 | 0.229 |

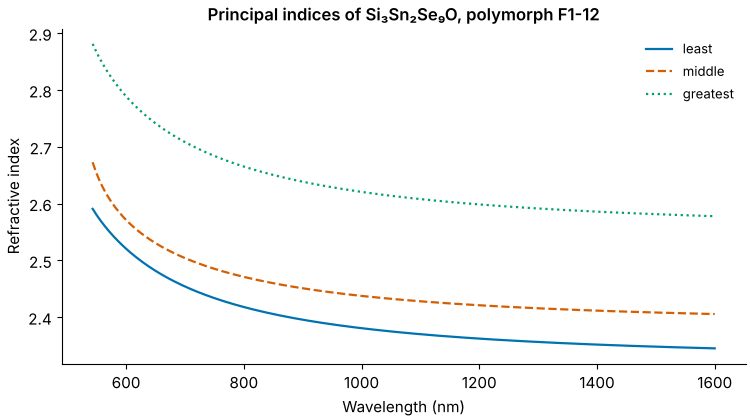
The three principal refractive indices where the crystal doesn't absorb by direct transitions, moved up by 0.61 eV to HSE06's gap. The lattice's part is left out.

Up to 1.79 eV the mean permittivity fits Sellmeier's form n² = 3.5294 + 2.3433 λ²/(λ² − 0.10879), with λ in µm, and misses by 4.6e-04 as a root mean square. From it come the group index, n − λ dn/dλ, and the dispersion of the group velocity, λ³/(2πc²) d²n/dλ². The lattice's part, which turns the dispersion negative in the infrared, is left out.

| Wavelength (nm) | Index | Group index | Dispersion (fs²/mm) |
| --- | --- | --- | --- |
| 1064 | 2.474 | 2.586 | 709 |
| 1550 | 2.446 | 2.494 | 414 |
| 2500 | 2.432 | 2.449 | 236 |

#### Excitons

The gap is indirect, so this is the exciton between the two band edges, and not the one that light makes directly. The band structure's run gave the edges' curvatures along x, y and z, as inverse masses in units of the free electron's: 0.567, 0.425, 0.457 for holes and 2.100, 2.824, 2.331 for electrons. Their means are 0.483 and 2.418, so the reduced mass is μ = 1/(0.483 + 2.418) = 0.345. With the electronic permittivity ε = 5.87, the hydrogen model binds an exciton by 13.606 eV × μ/ε² = 136 meV, at a radius of 0.529 Å × ε/μ = 9.0 Å. The model leaves out the masses' anisotropy, and the lattice's own screening, which would lower the binding. kT at 300 K is 25.9 meV.

#### As a solar absorber

A film of thickness d with a mirror behind it absorbs the share 1 − exp(−2αd) of each energy in the standard spectrum AM1.5G (ASTM G173, 1000 W/m²), which gives its short-circuit current J. Its dark current is taken as the emission of a perfect absorber with its gap of 2.2031 eV, without spin–orbit coupling, at 300 K: J₀ = 2πq (kT)³ (x² + 2x + 2) exp(−x)/(h³c²) = 1.99e-31 mA/cm², with q the electron's charge and x the gap over kT. So a weak edge lowers the current, and isn't allowed to raise the open-circuit voltage, V = kT ln(J/J₀ + 1)/q. The efficiency is the greatest power on the diode's curve, J × V × the fill factor, over the sunlight's. All the sunlight above the gap would give 10.6 mA/cm² and 18.5%, which is Shockley and Queisser's limit. Defects, reflection and transport are left out.

| Thickness (nm) | J (mA/cm²) | Share of the light above the gap (%) | V (V) | Fill factor | Efficiency (%) |
| --- | --- | --- | --- | --- | --- |
| 50 | 3.71 | 35 | 1.861 | 0.928 | 6.4 |
| 100 | 5.16 | 49 | 1.870 | 0.928 | 9.0 |
| 200 | 6.29 | 60 | 1.875 | 0.928 | 10.9 |
| 500 | 7.13 | 68 | 1.878 | 0.928 | 12.4 |
| 1000 | 7.46 | 71 | 1.880 | 0.928 | 13.0 |
| 2000 | 7.63 | 72 | 1.880 | 0.928 | 13.3 |
| 5000 | 7.71 | 73 | 1.880 | 0.928 | 13.5 |

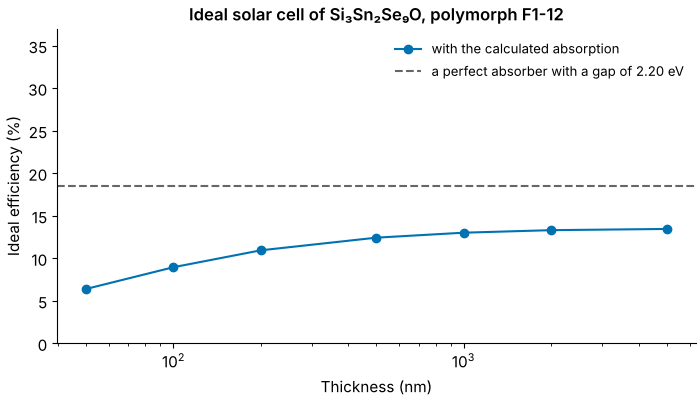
An ideal solar cell's efficiency against the film's thickness, with two passes of the light and a perfect absorber's dark current.

#### Error bars

Each value was found again from the coarser mesh's spectrum, and with the gap raised by its own error bar. Its error bar is the root of the sum of the two changes' squares. That covers the sampling of the Brillouin zone alone. The last column has each value with r²SCAN+rVV10's own gap, and so shows how much it hangs on the functional. Neither covers excitons, local fields or the lattice's motion.

|  | Finer mesh | Coarser mesh | Gap raised by its error bar | ± | With no shift |
| --- | --- | --- | --- | --- | --- |
| Mean electronic permittivity after the shift | 5.872 | 5.879 | 5.872 | 0.006 | 6.452 |
| Least principal permittivity | 5.403 | 5.396 | 5.403 | 0.007 | 5.924 |
| Greatest principal permittivity | 6.516 | 6.522 | 6.516 | 0.005 | 7.209 |
| Mean index at 589 nm | 2.6392 | 2.6427 | 2.6389 | 0.0035 | – |
| Birefringence at 589 nm without local fields | 0.2711 | 0.2765 | 0.2710 | 0.0054 | – |
| Energy at which absorption first reaches 1 per µm (eV) | 2.432 | 2.457 | 2.433 | 0.025 | 1.845 |
| Absorption 0.5 eV above the least direct gap (1/µm) | 9.38 | 8.80 | 9.39 | 0.58 | 7.29 |
| Absorption 1 eV above the least direct gap (1/µm) | 17.54 | 16.31 | 17.55 | 1.23 | 14.19 |
| Ideal solar efficiency of a 500 nm film (%) | 12.43 | 12.08 | 12.42 | 0.35 | 22.18 |
| Ideal solar efficiency of a 2 µm film (%) | 13.31 | 13.04 | 13.30 | 0.27 | 23.87 |
| Solar limit of a perfect absorber with the same gap (%) | 18.52 | 18.52 | 18.50 | 0.02 | 30.61 |
| Reflectance at 589 nm (%) | 20.27 | 20.32 | 20.26 | 0.05 | 24.25 |

The error bar of HSE06's gaps is the 0.0008 eV between its two meshes, and covers the mesh alone.

#### Limits

The least gap is 0.18 eV under the least direct one, and absorption between the two, which needs a phonon, is left out.

HSE06's own direct gap is as low as 2.35 eV at its few points, so the single shift's 2.38 eV is too high.

The shift rests on HSE06. Another hybrid can give another gap, which the error bars don't cover.

Local fields differ between the axes, so they can change the birefringence by far more than its error bar here. A self-consistent response to a field includes them, and this spectrum doesn't.

Gaussians at a few k-points give the absorption just above the edge as separate bumps, and what they spill under the least direct gap is cut from ε₂ but kept in ε₁. So the onset and any thin film's efficiency are rough.



Further known sources of error: the limited number of empty bands.

## Carrier masses of Si3Sn2Se9O (F1-12)

The bands are VASP's, in r²SCAN, with a Hubbard U where the polymorph has one.

The values are those of state F1-12, which stands for the polymorph.

### The bands

The cell, in Å, is the one relaxed in r²SCAN+rVV10, with 45 atoms. Tensors below are in its Cartesian frame, directions in square brackets are the nearest short multiples of its vectors, within 8°, and k-points are fractions of its reciprocal vectors.

```
    4.7936    -0.0006    -0.0018
   -2.2558    15.4166    -0.0521
   -0.4767    -7.5854    16.6258
```

The density was found in r²SCAN without spin–orbit coupling, in VASP, with plane waves to 500 eV on a 6×2×2 mesh. rVV10, which serves the forces, is left out.

VASP printed these iterations, with the energy, its change and the residuals:

```
       N       E                     dE             d eps       ncg     rms          rms(c)
DAV:   1    -0.662562195937E+03   -0.66256E+03   -0.77101E+00 11280   0.137E+01    0.509E+00
DAV:   2    -0.662419447639E+03    0.14275E+00   -0.90710E-01 12064   0.677E+00    0.367E+00
DAV:   3    -0.662452274848E+03   -0.32827E-01   -0.72415E-01 12040   0.356E+00    0.914E-01
DAV:   4    -0.662425391359E+03    0.26883E-01   -0.17088E-01 11680   0.262E+00    0.666E-01
DAV:   5    -0.662426538513E+03   -0.11472E-02   -0.53997E-02 11784   0.102E+00    0.254E-01
DAV:   6    -0.662426231889E+03    0.30662E-03   -0.57286E-03 10224   0.419E-01    0.142E-01
DAV:   7    -0.662426070423E+03    0.16147E-03   -0.35707E-03  9448   0.247E-01    0.989E-02
DAV:   8    -0.662425985936E+03    0.84487E-04   -0.75108E-04  7928   0.210E-01    0.393E-02
DAV:   9    -0.662425859064E+03    0.12687E-03   -0.36030E-04  6880   0.104E-01    0.235E-02
DAV:  10    -0.662425898994E+03   -0.39930E-04   -0.52320E-05  5064   0.134E-01    0.104E-02
DAV:  11    -0.662425899229E+03   -0.23520E-06   -0.36984E-05  4992   0.680E-02
   1 F= -.66242590E+03 E0= -.66242590E+03  d E =-.938198E-11
```

Transport needs the bands' slopes within a few kT of each edge, which a uniform mesh smooths over where a valley is narrow. So the levels were found on a 10×4×4 mesh, and its spacing was then halved, up to three times, wherever a band bends sharply near an edge. That gave 91 distinct k-points, 84 of them on the uniform mesh. 20 valence and 8 conduction bands come within 1.2 eV of the edges, and BoltzTraP2 fitted each by a Fourier series that reaches 123 Å in real space. The density, the levels and the fit took 7156 s on 16 CPUs (AMD EPYC).

These are the levels in eV that VASP returned at those k-points, beginning with the nearest to either edge. V1 is the highest valence level and C1 the lowest conduction level.

| k | V3 | V2 | V1 | C1 | C2 | C3 |
| --- | --- | --- | --- | --- | --- | --- |
| (0, 0, 0) | 1.4781 | 1.5218 | 1.6918 | 3.4912 | 3.6371 | 3.8437 |
| (0.5, 0.5, 0.5) | 1.6817 | 1.7546 | 1.8953 | 3.7335 | 3.8248 | 3.9152 |
| (0.5, 0.25, 0.5) | 1.7110 | 1.7399 | 1.8822 | 3.7601 | 3.8274 | 3.9164 |
| (0, 0, 0.125) | 1.4766 | 1.5227 | 1.6883 | 3.5104 | 3.6431 | 3.8409 |
| (0.4, 0.5, 0.25) | 1.6638 | 1.7545 | 1.8757 | 3.7752 | 3.8473 | 3.8802 |
| (0.5, 0.5, 0.25) | 1.6767 | 1.7695 | 1.8734 | 3.7500 | 3.8399 | 3.9088 |
| (0.5, 0.25, −0.25) | 1.6809 | 1.7393 | 1.8692 | 3.7262 | 3.8221 | 3.9680 |
| (0, 0.125, −0.125) | 1.4804 | 1.5192 | 1.6858 | 3.5216 | 3.6377 | 3.8466 |
| (0.4, 0.25, 0.25) | 1.6560 | 1.7593 | 1.8648 | 3.7918 | 3.8223 | 3.9164 |
| (0, 0.125, 0) | 1.4740 | 1.5246 | 1.6900 | 3.5237 | 3.6271 | 3.8459 |
| (0.4, −0.25, 0.25) | 1.6528 | 1.7798 | 1.8624 | 3.7649 | 3.8452 | 3.9386 |
| (0.05, 0, 0) | 1.4825 | 1.5257 | 1.6682 | 3.5245 | 3.6454 | 3.8421 |
| (0.5, 0, 0.5) | 1.7011 | 1.7726 | 1.8586 | 3.7769 | 3.8653 | 3.9088 |
| (0.4, 0.5, 0) | 1.6510 | 1.7631 | 1.8563 | 3.7725 | 3.8688 | 3.8947 |
| (0.4, 0.25, 0.5) | 1.6701 | 1.7390 | 1.8523 | 3.7734 | 3.8465 | 3.8991 |
| (0.5, 0.25, 0.25) | 1.7206 | 1.7655 | 1.8514 | 3.7943 | 3.8293 | 3.8976 |
| (0.4, 0.5, 0.5) | 1.6754 | 1.7584 | 1.8501 | 3.7602 | 3.8276 | 3.9225 |
| (0.4, 0, 0.25) | 1.6641 | 1.7769 | 1.8491 | 3.7730 | 3.8276 | 3.9634 |
| (0.05, −0.125, 0.125) | 1.4704 | 1.5185 | 1.6862 | 3.5390 | 3.6504 | 3.8422 |
| (0.4, −0.25, 0) | 1.6493 | 1.7821 | 1.8464 | 3.7772 | 3.8529 | 3.9223 |
| (0.05, 0, −0.125) | 1.4919 | 1.5449 | 1.6473 | 3.5417 | 3.6549 | 3.8382 |
| (0.05, −0.125, 0) | 1.4801 | 1.5412 | 1.6697 | 3.5423 | 3.6436 | 3.8404 |
| (0.5, 0, 0.25) | 1.7051 | 1.7630 | 1.8398 | 3.7462 | 3.8285 | 3.9751 |
| (0.5, 0.5, 0) | 1.6668 | 1.7939 | 1.8385 | 3.7598 | 3.8698 | 3.9017 |
| (0.4, 0.25, 0) | 1.6545 | 1.7736 | 1.8343 | 3.7373 | 3.8143 | 3.9859 |
| (0.4, −0.25, 0.5) | 1.6906 | 1.7797 | 1.8330 | 3.7925 | 3.8623 | 3.9224 |
| (0, 0, 0.25) | 1.4631 | 1.5298 | 1.6814 | 3.5575 | 3.6639 | 3.8307 |
| (0.4, 0, 0) | 1.6703 | 1.7783 | 1.8277 | 3.7443 | 3.8177 | 3.9918 |
| (0.3, 0.25, 0) | 1.6095 | 1.7048 | 1.8271 | 3.7401 | 3.8277 | 3.9604 |
| (0.5, 0.25, 0) | 1.7111 | 1.7722 | 1.8262 | 3.7494 | 3.8298 | 3.9495 |
| (0.4, 0, 0.5) | 1.6835 | 1.7806 | 1.8249 | 3.8158 | 3.8696 | 3.8980 |
| (0.3, 0, 0) | 1.6151 | 1.7361 | 1.8244 | 3.7739 | 3.8082 | 3.9454 |
| (0.3, 0.5, 0) | 1.6136 | 1.7254 | 1.8197 | 3.7699 | 3.8504 | 3.9481 |
| (0, 0.5, 0) | 1.4676 | 1.5492 | 1.6750 | 3.5674 | 3.7347 | 3.8877 |
| (0.3, −0.25, 0) | 1.6060 | 1.7497 | 1.8181 | 3.8036 | 3.8378 | 3.8958 |
| (0.4, 0.25, −0.25) | 1.6844 | 1.7495 | 1.8163 | 3.7291 | 3.8122 | 3.9957 |
| (0.4, 0.5, −0.25) | 1.6663 | 1.7820 | 1.8139 | 3.7597 | 3.8451 | 3.9381 |
| (0.5, 0, 0) | 1.7041 | 1.7529 | 1.8111 | 3.7204 | 3.8145 | 4.0269 |
| (0.4, −0.25, −0.25) | 1.7042 | 1.7771 | 1.8106 | 3.8141 | 3.8663 | 3.9060 |
| (0.3, −0.25, −0.25) | 1.6255 | 1.7299 | 1.8038 | 3.8225 | 3.8465 | 3.9059 |
| (0.3, 0.5, −0.25) | 1.6142 | 1.7069 | 1.8033 | 3.7565 | 3.8557 | 3.9635 |
| (0.3, 0.25, −0.25) | 1.6325 | 1.7067 | 1.8029 | 3.7452 | 3.8305 | 3.9722 |
| (0.3, 0, −0.25) | 1.6437 | 1.7312 | 1.8026 | 3.7954 | 3.8333 | 3.9237 |
| (0.3, 0.25, 0.25) | 1.6314 | 1.7108 | 1.8026 | 3.7805 | 3.8382 | 3.9428 |
| (0.3, 0, 0.25) | 1.6060 | 1.7392 | 1.8013 | 3.7917 | 3.8239 | 3.9306 |
| (0.4, 0, −0.25) | 1.7178 | 1.7678 | 1.7974 | 3.7765 | 3.8394 | 3.9523 |
| (0, 0.25, 0) | 1.4619 | 1.5353 | 1.6848 | 3.5927 | 3.6156 | 3.8540 |
| (0, 0.25, −0.25) | 1.4887 | 1.5233 | 1.6688 | 3.5971 | 3.6467 | 3.8374 |
| (0.3, −0.25, 0.25) | 1.6000 | 1.7581 | 1.7892 | 3.7955 | 3.8323 | 3.9233 |
| (0.3, 0.5, 0.25) | 1.6206 | 1.7412 | 1.7883 | 3.7981 | 3.8392 | 3.9123 |
| (0.1, 0, 0) | 1.4883 | 1.5625 | 1.6336 | 3.6048 | 3.6705 | 3.8437 |
| (0.3, −0.25, 0.5) | 1.6375 | 1.7220 | 1.7786 | 3.8041 | 3.8512 | 3.9289 |
| (0.2, 0.25, −0.25) | 1.5368 | 1.6135 | 1.7740 | 3.7194 | 3.7831 | 3.8957 |
| (0.3, 0, 0.5) | 1.6534 | 1.7281 | 1.7737 | 3.8281 | 3.8498 | 3.8976 |
| (0, 0.5, 0.25) | 1.4730 | 1.5555 | 1.6567 | 3.6131 | 3.7309 | 3.8196 |
| (0.1, 0.5, 0) | 1.5127 | 1.6012 | 1.6787 | 3.6161 | 3.7611 | 3.8929 |
| (0, 0.25, 0.25) | 1.4509 | 1.5590 | 1.6721 | 3.6187 | 3.6801 | 3.8492 |
| (0.3, 0.5, 0.5) | 1.6346 | 1.7212 | 1.7660 | 3.7712 | 3.8605 | 3.9287 |
| (0.2, 0, −0.25) | 1.5588 | 1.6170 | 1.7649 | 3.7384 | 3.7929 | 3.8573 |
| (0, 0, 0.5) | 1.4431 | 1.5399 | 1.6748 | 3.6252 | 3.7508 | 3.7801 |
| (0.3, 0.25, 0.5) | 1.6623 | 1.7220 | 1.7615 | 3.7846 | 3.8608 | 3.9210 |
| (0.1, 0.25, 0) | 1.5085 | 1.5772 | 1.6689 | 3.6257 | 3.7078 | 3.8566 |
| (0.2, 0.5, −0.25) | 1.5380 | 1.6509 | 1.7606 | 3.7351 | 3.8029 | 3.9046 |
| (0.2, 0.25, 0.5) | 1.5514 | 1.6202 | 1.7598 | 3.7440 | 3.7927 | 3.8579 |
| (0.2, 0.25, 0) | 1.5689 | 1.6218 | 1.7525 | 3.7047 | 3.7999 | 3.9089 |
| (0.2, −0.25, −0.25) | 1.5493 | 1.6504 | 1.7501 | 3.7762 | 3.7936 | 3.8554 |
| (0.1, 0, 0.25) | 1.4821 | 1.5236 | 1.6937 | 3.6373 | 3.6871 | 3.8314 |
| (0.1, 0, −0.25) | 1.4918 | 1.5182 | 1.6676 | 3.6379 | 3.7113 | 3.8238 |
| (0.1, −0.25, 0.25) | 1.5071 | 1.5377 | 1.6878 | 3.6383 | 3.6951 | 3.8304 |
| (0.2, 0.5, 0.5) | 1.5488 | 1.6300 | 1.7480 | 3.7482 | 3.8038 | 3.8668 |
| (0.2, 0, 0.5) | 1.5838 | 1.6121 | 1.7453 | 3.7550 | 3.7973 | 3.8547 |
| (0.2, 0, 0) | 1.5393 | 1.6212 | 1.7438 | 3.7258 | 3.7709 | 3.8918 |
| (0.1, −0.25, 0) | 1.5097 | 1.5868 | 1.6511 | 3.6432 | 3.6770 | 3.8387 |
| (0.1, 0.25, 0.25) | 1.4582 | 1.5665 | 1.7005 | 3.6459 | 3.7241 | 3.8529 |
| (0.1, 0.5, −0.25) | 1.5085 | 1.6009 | 1.6832 | 3.6513 | 3.7639 | 3.8390 |
| (0.2, 0.5, 0) | 1.5529 | 1.6751 | 1.7317 | 3.7272 | 3.8123 | 3.9189 |
| (0.2, −0.25, 0.5) | 1.5753 | 1.6283 | 1.7311 | 3.7578 | 3.8138 | 3.8615 |
| (0.2, 0.25, 0.25) | 1.5864 | 1.6412 | 1.7289 | 3.7299 | 3.7930 | 3.9036 |
| (0.1, 0.5, 0.25) | 1.4946 | 1.5704 | 1.6969 | 3.6584 | 3.7301 | 3.8238 |
| (0, 0.25, 0.5) | 1.4546 | 1.5645 | 1.6536 | 3.6596 | 3.7137 | 3.7582 |
| (0.1, 0.25, −0.25) | 1.5292 | 1.5704 | 1.6565 | 3.6615 | 3.7003 | 3.8400 |
| (0.2, −0.25, 0) | 1.5415 | 1.6642 | 1.7235 | 3.7543 | 3.7952 | 3.8552 |
| (0.1, −0.25, −0.25) | 1.4939 | 1.5672 | 1.6883 | 3.6691 | 3.7238 | 3.8481 |
| (0.1, 0, 0.5) | 1.4790 | 1.5208 | 1.7063 | 3.6702 | 3.7682 | 3.8028 |
| (0.2, 0.5, 0.25) | 1.5808 | 1.6488 | 1.7163 | 3.7612 | 3.7853 | 3.8708 |
| (0.2, 0, 0.25) | 1.5686 | 1.6271 | 1.7152 | 3.7282 | 3.7881 | 3.8787 |
| (0.1, −0.25, 0.5) | 1.4890 | 1.5478 | 1.7082 | 3.6860 | 3.7569 | 3.7752 |
| (0.1, 0.5, 0.5) | 1.4980 | 1.5734 | 1.6998 | 3.7139 | 3.7432 | 3.7665 |
| (0.2, −0.25, 0.25) | 1.5763 | 1.6435 | 1.6973 | 3.7434 | 3.8043 | 3.8592 |
| (0.1, 0.25, 0.5) | 1.4762 | 1.5633 | 1.6935 | 3.6941 | 3.7353 | 3.7776 |
| (0, 0.5, 0.5) | 1.4909 | 1.5787 | 1.6221 | 3.7021 | 3.7286 | 3.7345 |

BoltzTraP2 returned 1.8956 eV for the valence band's top and 3.4912 eV for the conduction band's bottom. Their difference is a gap of 1.596 eV, against 1.612 eV in the run that relaxed the cell, which had rVV10 and other settings. A semilocal gap is too narrow, and a hybrid functional widens it by mixing in exact exchange. In separate runs in our DFT code, the dielectric-dependent hybrid of r²SCAN made this state's gap 0.928 eV wider than r²SCAN did, so for transport the two sides were moved that much further apart. That matters only for carriers that heat excites across it, and leaves the masses as they are.

A series can swing between its points, so 40 further k-points beside the edges were calculated and kept out of the fit:

| k | V1 calculated | V1 fitted | C1 calculated | C1 fitted |
| --- | --- | --- | --- | --- |
| (0.003, −0.018, −0.011) | 1.6916 | 1.6915 | 3.4923 | 3.4922 |
| (−0.016, −0.013, 0.028) | 1.6873 | 1.6867 | 3.4960 | 3.4957 |
| (−0.01, 0.048, −0.071) | 1.6918 | 1.6925 | 3.4979 | 3.4974 |
| (−0.041, 0.088, 0.057) | 1.6685 | 1.6677 | 3.5324 | 3.5323 |
| (0.003, −0.018, 0.239) | 1.6832 | 1.6831 | 3.5493 | 3.5500 |
| (−0.016, −0.013, 0.278) | 1.6700 | 1.6713 | 3.5698 | 3.5696 |
| (−0.01, 0.048, 0.179) | 1.6804 | 1.6802 | 3.5428 | 3.5425 |
| (−0.041, 0.088, 0.307) | 1.6689 | 1.6721 | 3.6138 | 3.6108 |
| (0.003, 0.232, −0.011) | 1.6855 | 1.6853 | 3.5865 | 3.5850 |
| (−0.016, 0.237, 0.028) | 1.6836 | 1.6838 | 3.5903 | 3.5890 |
| (−0.01, 0.298, −0.071) | 1.6826 | 1.6817 | 3.5981 | 3.5955 |
| (−0.041, 0.338, 0.057) | 1.6748 | 1.6743 | 3.5936 | 3.6022 |
| (0.003, 0.232, −0.261) | 1.6666 | 1.6675 | 3.5919 | 3.5949 |
| (−0.016, 0.237, −0.222) | 1.6817 | 1.6802 | 3.5811 | 3.5814 |
| (−0.01, 0.298, −0.321) | 1.6647 | 1.6610 | 3.6296 | 3.6319 |
| (−0.041, 0.338, −0.193) | 1.6851 | 1.6792 | 3.6242 | 3.6089 |
| (0.003, 0.482, −0.011) | 1.6750 | 1.6750 | 3.5678 | 3.5682 |
| (−0.016, 0.487, 0.028) | 1.6742 | 1.6743 | 3.5693 | 3.5701 |
| (−0.01, −0.452, −0.071) | 1.6749 | 1.6746 | 3.5715 | 3.5726 |
| (−0.041, −0.412, 0.057) | 1.6705 | 1.6698 | 3.5815 | 3.5867 |
| (0.403, 0.482, 0.239) | 1.8772 | 1.8774 | 3.7764 | 3.7761 |
| (0.384, 0.487, 0.278) | 1.8664 | 1.8652 | 3.7815 | 3.7801 |
| (0.39, −0.452, 0.179) | 1.8706 | 1.8707 | 3.7776 | 3.7783 |
| (0.359, −0.412, 0.307) | 1.8393 | 1.8377 | 3.7828 | 3.7840 |
| (−0.497, 0.232, 0.489) | 1.8794 | 1.8789 | 3.7655 | 3.7653 |
| (0.484, 0.237, −0.472) | 1.8818 | 1.8818 | 3.7549 | 3.7550 |
| (0.49, 0.298, 0.429) | 1.8845 | 1.8851 | 3.7672 | 3.7666 |
| (0.459, 0.338, −0.443) | 1.8833 | 1.8821 | 3.7402 | 3.7401 |
| (−0.497, 0.232, −0.261) | 1.8699 | 1.8700 | 3.7269 | 3.7270 |
| (0.484, 0.237, −0.222) | 1.8591 | 1.8565 | 3.7231 | 3.7229 |
| (0.49, 0.298, −0.321) | 1.8787 | 1.8795 | 3.7279 | 3.7281 |
| (0.459, 0.338, −0.193) | 1.8468 | 1.8432 | 3.7319 | 3.7293 |
| (−0.497, 0.482, 0.239) | 1.8696 | 1.8694 | 3.7535 | 3.7542 |
| (0.484, 0.487, 0.278) | 1.8828 | 1.8834 | 3.7505 | 3.7515 |
| (0.49, −0.452, 0.179) | 1.8667 | 1.8649 | 3.7500 | 3.7492 |
| (0.459, −0.412, 0.307) | 1.8876 | 1.8891 | 3.7422 | 3.7432 |
| (−0.497, 0.482, 0.489) | 1.8950 | 1.8950 | 3.7340 | 3.7340 |
| (0.484, 0.487, −0.472) | 1.8932 | 1.8927 | 3.7342 | 3.7343 |
| (0.49, −0.452, 0.429) | 1.8940 | 1.8948 | 3.7338 | 3.7340 |
| (0.459, −0.412, −0.443) | 1.8766 | 1.8738 | 3.7501 | 3.7509 |

Over all the bands, weighted by how near each level is to its edge, the root mean square miss is 3.1 meV. The series doesn't overshoot the calculated edges.

### Valleys and band edges

A valley is a minimum of a band's distance from the gap. Minima with a barrier of under 15 meV between them count as one valley, which is placed at a point of symmetry if it holds one, and its depth is that of its lowest point. These lie within 0.3 eV of their edge. Copies are those that symmetry makes, less any that are joined in that way, and more copies or bands hold more carriers at the same energy.

| Carriers | k | Depth (eV) | Copies | Bands |
| --- | --- | --- | --- | --- |
| holes | (0.5, 0.5, 0.5) | 0.000 | 1 | 1 |
| holes | (0.5, 0.5, 0) | 0.102 | 1 | 1 |
| holes | (0.464, −0.167, −0.25) | 0.167 | 2 | 1 |
| holes | (0.5, 0, 0) | 0.215 | 1 | 1 |
| electrons | (0, 0, 0) | 0.000 | 1 | 1 |
| electrons | (0, 0.5, 0) | 0.076 | 1 | 1 |
| electrons | (0, 0.222, 0) | 0.121 | 2 | 1 |

The highest valence band is 0.27 eV wide among the calculated points, and the lowest conduction band 0.34 eV.

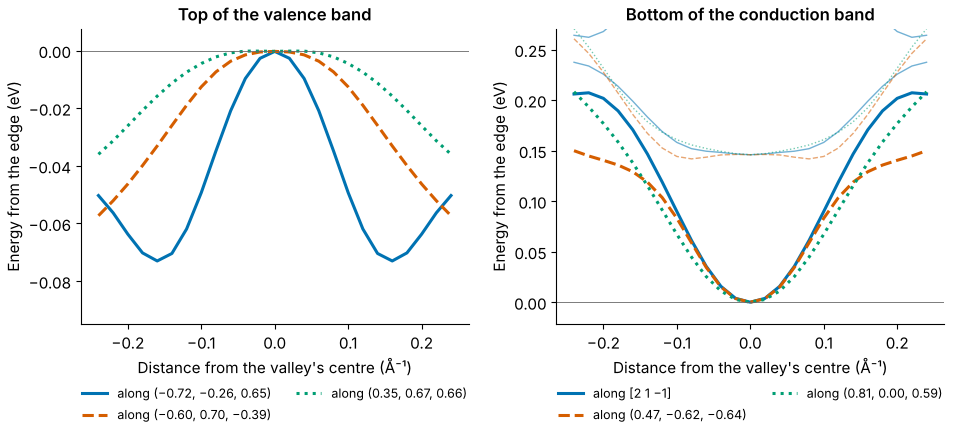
The interpolated bands of Si3Sn2Se9O (F1-12) near each edge, in r²SCAN, along the three principal axes of that side's conductivity. Thick lines are the band at the edge, and thin ones any of the next three that come into view. The two panels have their own scales.

The band at the holes' edge, in eV from that edge, through k = (0.5, 0.5, 0.5):

| Distance (Å⁻¹) | Along (−0.72, −0.26, 0.65) | Along (−0.60, 0.70, −0.39) | Along (0.35, 0.67, 0.66) |
| --- | --- | --- | --- |
| −0.24 | −0.0503 | −0.0573 | −0.0360 |
| −0.22 | −0.0563 | −0.0521 | −0.0313 |
| −0.20 | −0.0637 | −0.0463 | −0.0261 |
| −0.18 | −0.0702 | −0.0399 | −0.0208 |
| −0.16 | −0.0730 | −0.0331 | −0.0158 |
| −0.14 | −0.0704 | −0.0260 | −0.0113 |
| −0.12 | −0.0619 | −0.0190 | −0.0075 |
| −0.10 | −0.0493 | −0.0126 | −0.0045 |
| −0.08 | −0.0348 | −0.0074 | −0.0022 |
| −0.06 | −0.0209 | −0.0037 | −0.0008 |
| −0.04 | −0.0097 | −0.0015 | −0.0002 |
| −0.02 | −0.0027 | −0.0005 | −0.0002 |
| 0.00 | −0.0003 | −0.0003 | −0.0003 |
| 0.02 | −0.0027 | −0.0005 | −0.0002 |
| 0.04 | −0.0097 | −0.0015 | −0.0002 |
| 0.06 | −0.0209 | −0.0037 | −0.0008 |
| 0.08 | −0.0348 | −0.0074 | −0.0022 |
| 0.10 | −0.0493 | −0.0126 | −0.0045 |
| 0.12 | −0.0619 | −0.0190 | −0.0075 |
| 0.14 | −0.0704 | −0.0260 | −0.0113 |
| 0.16 | −0.0730 | −0.0331 | −0.0158 |
| 0.18 | −0.0702 | −0.0399 | −0.0208 |
| 0.20 | −0.0637 | −0.0463 | −0.0261 |
| 0.22 | −0.0563 | −0.0521 | −0.0313 |
| 0.24 | −0.0503 | −0.0573 | −0.0360 |

Its rise is its mean move away from the gap at ±0.04 Å⁻¹, and a parabola has m/mₑ = 3.81 eV Å² × k² over that rise. These masses are the fitted series' at this one point, and the next section's average over all the warm carriers. A rise that is smaller than the fit's miss of 3.1 meV gives only a rough one.

| Along | Rise (meV) | Mass (mₑ) |
| --- | --- | --- |
| (−0.72, −0.26, 0.65) | 9.40 | 0.65 |
| (−0.60, 0.70, −0.39) | 1.20 | 5.1 |
| (0.35, 0.67, 0.66) | −0.10 | flat |

The band at the electrons' edge, in eV from that edge, through k = (0, 0, 0):

| Distance (Å⁻¹) | Along [2 1 −1] | Along (0.47, −0.62, −0.64) | Along (0.81, 0.00, 0.59) |
| --- | --- | --- | --- |
| −0.24 | 0.2060 | 0.1499 | 0.2082 |
| −0.22 | 0.2072 | 0.1447 | 0.1932 |
| −0.20 | 0.2017 | 0.1404 | 0.1768 |
| −0.18 | 0.1893 | 0.1357 | 0.1585 |
| −0.16 | 0.1706 | 0.1291 | 0.1379 |
| −0.14 | 0.1466 | 0.1188 | 0.1152 |
| −0.12 | 0.1190 | 0.1036 | 0.0913 |
| −0.10 | 0.0898 | 0.0831 | 0.0672 |
| −0.08 | 0.0611 | 0.0588 | 0.0446 |
| −0.06 | 0.0355 | 0.0345 | 0.0254 |
| −0.04 | 0.0157 | 0.0151 | 0.0111 |
| −0.02 | 0.0038 | 0.0036 | 0.0027 |
| 0.00 | 0.0000 | 0.0000 | 0.0000 |
| 0.02 | 0.0038 | 0.0036 | 0.0027 |
| 0.04 | 0.0157 | 0.0151 | 0.0111 |
| 0.06 | 0.0355 | 0.0345 | 0.0254 |
| 0.08 | 0.0611 | 0.0588 | 0.0446 |
| 0.10 | 0.0898 | 0.0831 | 0.0672 |
| 0.12 | 0.1190 | 0.1036 | 0.0913 |
| 0.14 | 0.1466 | 0.1188 | 0.1152 |
| 0.16 | 0.1706 | 0.1291 | 0.1379 |
| 0.18 | 0.1893 | 0.1357 | 0.1585 |
| 0.20 | 0.2017 | 0.1404 | 0.1768 |
| 0.22 | 0.2072 | 0.1447 | 0.1932 |
| 0.24 | 0.2060 | 0.1499 | 0.2082 |

Its rises and masses are found in the same way.

| Along | Rise (meV) | Mass (mₑ) |
| --- | --- | --- |
| [2 1 −1] | 15.70 | 0.39 |
| (0.47, −0.62, −0.64) | 15.10 | 0.40 |
| (0.81, 0.00, 0.59) | 11.10 | 0.55 |

### Effective masses

The mass that counts for conduction averages over every valley and band that the carriers occupy. With one time τ between collisions, σ = ne²τ/m, so the calculated σ/τ and n give the tensor 1/m without any knowledge of τ.

For holes at 300 K, BoltzTraP2 returned these densities and conductivities, with σ/τ in 10¹⁶ S/(m s):

| Fermi level into the band (eV) | Holes per cm³ | xx | xy | xz | yy | yz | zz |
| --- | --- | --- | --- | --- | --- | --- | --- |
| −0.240 | 1.04×10¹⁶ | 0.0149 | 0.0027 | −0.0093 | 0.0057 | −0.0044 | 0.0121 |
| −0.220 | 2.26×10¹⁶ | 0.0323 | 0.0058 | −0.0201 | 0.0123 | −0.0096 | 0.0263 |
| −0.200 | 4.89×10¹⁶ | 0.0701 | 0.0126 | −0.0435 | 0.0266 | −0.0208 | 0.0569 |
| −0.180 | 1.06×10¹⁷ | 0.1519 | 0.0274 | −0.0944 | 0.0576 | −0.0452 | 0.1234 |
| −0.160 | 2.30×10¹⁷ | 0.3291 | 0.0593 | −0.2044 | 0.1247 | −0.0978 | 0.2673 |
| −0.140 | 4.98×10¹⁷ | 0.7126 | 0.1284 | −0.4425 | 0.2699 | −0.2119 | 0.5788 |
| −0.120 | 1.08×10¹⁸ | 1.5408 | 0.2779 | −0.9566 | 0.5834 | −0.4582 | 1.2512 |
| −0.100 | 2.33×10¹⁸ | 3.3224 | 0.5999 | −2.0611 | 1.2567 | −0.9882 | 2.6962 |
| −0.080 | 5.00×10¹⁸ | 7.1214 | 1.2890 | −4.4105 | 2.6884 | −2.1194 | 5.7715 |
| −0.060 | 1.07×10¹⁹ | 15.0756 | 2.7431 | −9.3039 | 5.6673 | −4.4915 | 12.1833 |
| −0.040 | 2.23×10¹⁹ | 31.1336 | 5.7217 | −19.0731 | 11.6004 | −9.2927 | 25.0107 |
| −0.020 | 4.54×10¹⁹ | 61.4379 | 11.4825 | −37.0804 | 22.4808 | −18.3756 | 48.7516 |
| 0.000 | 8.74×10¹⁹ | 112.6970 | 21.5277 | −66.0878 | 39.8283 | −33.6602 | 87.2830 |

Between those rows, the 1.0×10¹⁷ holes per cm³ of a net doping of 10¹⁷ have this σ/τ, in the same unit:

```
    0.1432     0.0258    -0.0890
    0.0258     0.0543    -0.0426
   -0.0890    -0.0426     0.1164
```

Dividing by ne²/mₑ = 0.2818, also in that unit, gives 1/m in 1/mₑ:

```
    0.508     0.092    -0.316
    0.092     0.193    -0.151
   -0.316    -0.151     0.413
```

Its principal masses are 1.2 along (0.72, 0.26, −0.65), 5.1 along (−0.60, 0.70, −0.39) and 11 along (0.35, 0.66, 0.66). The conductivity mass of grains side by side is their harmonic mean, 2.69 mₑ. The Fermi level lies 0.182 eV from the edge, inside the gap, where one parabolic band of free electrons would hold 2.24×10¹⁶ per cm³. The density-of-states mass is therefore (1.00×10¹⁷/2.24×10¹⁶)^(2/3) = 2.71 mₑ.

With four different tenths of the k-points left out of the fit, though never the two at the edges, the conductivity mass is 2.643, 2.801, 2.863 and 2.677. Its largest change, 0.17 mₑ, is taken as the error from the sampling.

For electrons at 300 K, BoltzTraP2 returned these densities and conductivities, with σ/τ in 10¹⁶ S/(m s):

| Fermi level into the band (eV) | Electrons per cm³ | xx | xy | xz | yy | yz | zz |
| --- | --- | --- | --- | --- | --- | --- | --- |
| −0.174 | 1.24×10¹⁶ | 0.0490 | 0.0024 | −0.0052 | 0.0582 | −0.0030 | 0.0523 |
| −0.154 | 2.69×10¹⁶ | 0.1061 | 0.0052 | −0.0114 | 0.1262 | −0.0064 | 0.1133 |
| −0.134 | 5.84×10¹⁶ | 0.2297 | 0.0112 | −0.0246 | 0.2731 | −0.0140 | 0.2454 |
| −0.114 | 1.26×10¹⁷ | 0.4969 | 0.0241 | −0.0532 | 0.5905 | −0.0303 | 0.5306 |
| −0.094 | 2.73×10¹⁷ | 1.0716 | 0.0518 | −0.1147 | 1.2728 | −0.0659 | 1.1440 |
| −0.074 | 5.87×10¹⁷ | 2.2984 | 0.1104 | −0.2459 | 2.7256 | −0.1439 | 2.4517 |
| −0.054 | 1.25×10¹⁸ | 4.8724 | 0.2312 | −0.5203 | 5.7596 | −0.3162 | 5.1898 |
| −0.034 | 2.62×10¹⁸ | 10.0978 | 0.4668 | −1.0747 | 11.8570 | −0.7032 | 10.7236 |
| −0.014 | 5.34×10¹⁸ | 20.1055 | 0.8840 | −2.1262 | 23.2930 | −1.5863 | 21.2310 |
| +0.006 | 1.04×10¹⁹ | 37.6764 | 1.5162 | −3.9417 | 42.5521 | −3.6009 | 39.4016 |
| +0.026 | 1.92×10¹⁹ | 65.5191 | 2.2923 | −6.7417 | 70.7762 | −8.0222 | 67.5192 |
| +0.046 | 3.38×10¹⁹ | 105.8010 | 3.0478 | −10.6242 | 106.4730 | −16.9425 | 106.8820 |
| +0.066 | 5.70×10¹⁹ | 160.6180 | 3.6671 | −15.5524 | 146.0130 | −32.8938 | 158.2310 |
| +0.086 | 9.25×10¹⁹ | 232.2820 | 4.1811 | −21.2817 | 185.6320 | −57.3190 | 221.7310 |

Between those rows, the 1.0×10¹⁷ electrons per cm³ of a net doping of 10¹⁷ have this σ/τ, in the same unit:

```
    0.3935     0.0191    -0.0421
    0.0191     0.4677    -0.0240
   -0.0421    -0.0240     0.4202
```

Dividing by ne²/mₑ = 0.2818, also in that unit, gives 1/m in 1/mₑ:

```
    1.396     0.068    -0.150
    0.068     1.660    -0.085
   -0.150    -0.085     1.491
```

Its principal masses are 0.57 along [2 1 −1], 0.66 along (−0.46, 0.61, 0.65) and 0.78 along (0.81, −0.01, 0.59). The conductivity mass of grains side by side is their harmonic mean, 0.660 mₑ. The Fermi level lies 0.120 eV from the edge, inside the gap, where one parabolic band of free electrons would hold 2.44×10¹⁷ per cm³. The density-of-states mass is therefore (1.00×10¹⁷/2.44×10¹⁷)^(2/3) = 0.552 mₑ.

With four different tenths of the k-points left out of the fit, though never the two at the edges, the conductivity mass is 0.6608, 0.6621, 0.6632 and 0.6514. Its largest change, 0.0084 mₑ, is taken as the error from the sampling. BoltzTraP2's four fits and sums, for both carriers, took 18 s on 4 CPUs (AMD EPYC).

Hotter carriers reach further from the edge, where a band is no longer a parabola and other valleys begin:

| Carriers | T (K) | Lightest | Middle | Heaviest | Conductivity mass | Density-of-states mass |
| --- | --- | --- | --- | --- | --- | --- |
| holes | 300 | 1.21 | 5.06 | 10.9 | 2.69 | 2.71 |
| holes | 600 | 2.28 | 7.80 | 19.0 | 4.84 | 2.88 |
| holes | 900 | 3.36 | 10.3 | 25.7 | 6.92 | 2.94 |
| electrons | 300 | 0.574 | 0.659 | 0.777 | 0.660 | 0.552 |
| electrons | 600 | 1.29 | 1.52 | 2.02 | 1.56 | 0.926 |
| electrons | 900 | 2.35 | 2.66 | 4.02 | 2.86 | 1.28 |

### The undoped crystal

A band holds carriers as N = 2(m kT/2πħ²)^(3/2) levels at its edge would, with m the density-of-states mass above. Heat then excites nᵢ = √(N_c N_v) exp(−E_g/2kT) of each kind. The gap is 1.596 + 0.928 = 2.524 eV, with the correction from the dielectric-dependent hybrid of r²SCAN, and is kept at its value for atoms at rest. Hybrids differ in how much exact exchange they mix in, and so in the gap. In the calculation of this polymorph's optics, HSE06 widens it by 2.203 − 1.595 = 0.608 eV. That would multiply nᵢ at 300 K by exp((0.928 − 0.608) eV/2kT), which is about 490, and shows how uncertain nᵢ is.

| T (K) | N_c (per cm³) | N_v (per cm³) | E_g/2kT | nᵢ (per cm³) | Fermi level above the valence top (eV) |
| --- | --- | --- | --- | --- | --- |
| 300 | 1.03×10¹⁹ | 1.12×10²⁰ | 48.81 | 0.0215 | 1.293 |
| 600 | 6.33×10¹⁹ | 3.46×10²⁰ | 24.40 | 3.73×10⁹ | 1.306 |
| 900 | 1.89×10²⁰ | 6.56×10²⁰ | 16.27 | 3.03×10¹³ | 1.310 |

### The Hall effect

With one kind of carrier alone, a Hall measurement gives n/r in place of the carriers' density n. With one time between collisions, the factor r is 1 for a single parabolic band, and departs from it where bands are warped or where light and heavy carriers conduct together. The sums were taken on a mesh of 105×35×33. For each carrier, S is the sum of v²(−∂f/∂E) along an axis, in 1/mₑ, and A is that of the slopes times the band's curvature in the plane of two axes, in 1/mₑ². For a field along axis 3, r₃ = A₁₂/(S₁S₂), and likewise for the others. None is given where the carriers would have to move along an axis with a mass over 3, since they would hop. A time that changes with energy would raise r. The fit and these sums took 9 s on 16 CPUs (Intel Xeon).

For electrons, axes 1, 2 and 3 lie along [2 1 −1], (0.46, −0.61, −0.65) and (0.81, −0.01, 0.59).

| T (K) | Per cm³ | S₁ | S₂ | S₃ | A₂₃ | A₁₃ | A₁₂ | r₁ | r₂ | r₃ |
| --- | --- | --- | --- | --- | --- | --- | --- | --- | --- | --- |
| 300 | 10¹⁷ | 1.743 | 1.517 | 1.287 | 2.320 | 2.583 | 3.176 | 1.19 | 1.15 | 1.20 |
| 300 | 10¹⁹ | 1.583 | 1.333 | 1.183 | 1.928 | 2.201 | 2.613 | 1.22 | 1.18 | 1.24 |
| 300 | 10²⁰ | 0.9491 | 0.6502 | 0.7857 | 0.6536 | 0.9143 | 0.7826 | 1.31 | 1.23 | 1.33 |
| 600 | 10¹⁷ | 0.7330 | 0.5723 | 0.6226 | 0.6270 | 0.7825 | 0.7978 | 1.78 | 1.72 | 1.94 |
| 600 | 10¹⁹ | 0.7086 | 0.5496 | 0.6065 | 0.5865 | 0.7393 | 0.7410 | 1.78 | 1.72 | 1.95 |
| 600 | 10²⁰ | 0.5572 | 0.4179 | 0.5059 | 0.3644 | 0.4938 | 0.4329 | 1.76 | 1.76 | 1.94 |
| 900 | 10¹⁷ | 0.3850 | 0.3059 | 0.3594 | 0.2479 | 0.3275 | 0.2972 | 2.29 | 2.37 | 2.63 |
| 900 | 10¹⁹ | 0.3794 | 0.3013 | 0.3553 | 0.2409 | 0.3194 | 0.2877 | 2.28 | 2.37 | 2.63 |
| 900 | 10²⁰ | 0.3361 | 0.2675 | 0.3237 | 0.1906 | 0.2601 | 0.2204 | 2.24 | 2.40 | 2.59 |

### Limits

A mass's error bar is its largest change when a tenth of the k-points is left out of the fit. That covers the sampling alone, and not the functional or the model. Along (−0.60, 0.70, −0.39) and (0.35, 0.66, 0.66) the holes' mass is over 3, so their motion that way would be by hopping, and band transport's values along it aren't to be believed. Spin–orbit coupling is left out of F1-12, though heavy elements make up much of a band edge in the run that relaxed the cell, so that side's mass is uncertain. No Boltzmann mobility is given. It would need the static permittivity and the elastic constants of this cell from DFT. Whether the crystal can be doped is a question for its defects.

## Thermoelectric transport in Si3Sn2Se9O (F1-12)

The bands are VASP's, in r²SCAN, with a Hubbard U where the polymorph has one.

The values are those of state F1-12, which stands for the polymorph. The bands, and any rates of scattering, are those of the calculation of the carriers.

### From the bands alone

The Seebeck coefficient S is the mean entropy that a carrier takes with it, over its charge. It depends on how the time between collisions changes with energy, and not on its size, so with few carriers, all of one kind, the bands nearly settle it. Rigid bands are filled to each doping. Two simple models show how much it hangs on the scattering: one time for all carriers, and a rate in proportion to the density of states, as sound waves give. σ/τ is the conductivity for each second of that one time. A mean S is tr(σS)/tr σ, in which each direction counts by its conductivity, so off-diagonal terms can put it outside the three entries shown. The second model's rate can turn the sign of S, which is that model's doing and no prediction. Where heat excites about as many carriers as the doping gives, electrons and holes cancel in S, which then hangs on the gap and on the ratio of their times.

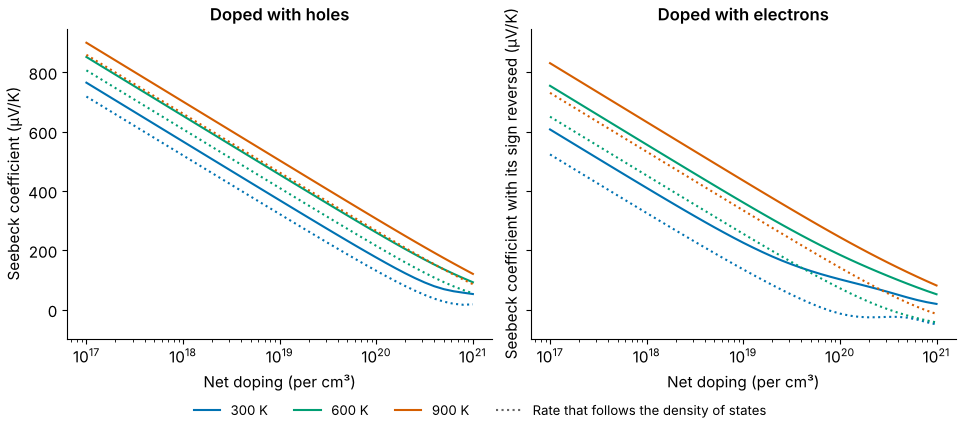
The Seebeck coefficient of Si3Sn2Se9O (F1-12) from its bands alone, for grains side by side. Solid lines give every carrier the same time between collisions, and dotted ones a rate of scattering in proportion to the density of states.

With holes, BoltzTraP2's sums give the following, with S in μV/K:

| T (K) | Net doping per cm³ | Fermi level into the band (eV) | S xx | S yy | S zz | Mean S | Mean S in the second model | σ/τ (S/(m s)) |
| --- | --- | --- | --- | --- | --- | --- | --- | --- |
| 300 | 10¹⁷ | −0.182 | +809 | +744 | +752 | +765 | +718 | 1.05×10¹⁵ |
| 300 | 3×10¹⁷ | −0.153 | +714 | +650 | +657 | +670 | +623 | 3.14×10¹⁵ |
| 300 | 10¹⁸ | −0.122 | +611 | +546 | +553 | +567 | +520 | 1.04×10¹⁶ |
| 300 | 3×10¹⁸ | −0.093 | +516 | +451 | +459 | +472 | +425 | 3.12×10¹⁶ |
| 300 | 10¹⁹ | −0.062 | +413 | +348 | +355 | +369 | +322 | 1.03×10¹⁷ |
| 300 | 3×10¹⁹ | −0.032 | +320 | +254 | +261 | +275 | +229 | 2.99×10¹⁷ |
| 300 | 10²⁰ | +0.004 | +224 | +154 | +160 | +175 | +131 | 8.96×10¹⁷ |
| 300 | 3×10²⁰ | +0.046 | +147 | +84 | +76 | +95 | +53 | 2.03×10¹⁸ |
| 300 | 10²¹ | +0.118 | +80 | +68 | +22 | +52 | +18 | 3.89×10¹⁸ |
| 600 | 10¹⁷ | −0.421 | +895 | +848 | +833 | +851 | +806 | 5.82×10¹⁴ |
| 600 | 3×10¹⁷ | −0.365 | +801 | +753 | +739 | +757 | +712 | 1.75×10¹⁵ |
| 600 | 10¹⁸ | −0.302 | +697 | +649 | +635 | +653 | +608 | 5.82×10¹⁵ |
| 600 | 3×10¹⁸ | −0.245 | +602 | +555 | +540 | +558 | +513 | 1.74×10¹⁶ |
| 600 | 10¹⁹ | −0.183 | +499 | +451 | +437 | +455 | +410 | 5.78×10¹⁶ |
| 600 | 3×10¹⁹ | −0.125 | +404 | +358 | +342 | +361 | +316 | 1.71×10¹⁷ |
| 600 | 10²⁰ | −0.059 | +302 | +259 | +241 | +260 | +215 | 5.42×10¹⁷ |
| 600 | 3×10²⁰ | +0.007 | +211 | +177 | +152 | +173 | +128 | 1.43×10¹⁸ |
| 600 | 10²¹ | +0.100 | +113 | +105 | +75 | +92 | +55 | 3.47×10¹⁸ |
| 900 | 10¹⁷ | −0.682 | +927 | +907 | +885 | +899 | +859 | 4.07×10¹⁴ |
| 900 | 3×10¹⁷ | −0.596 | +832 | +812 | +791 | +805 | +764 | 1.22×10¹⁵ |
| 900 | 10¹⁸ | −0.503 | +729 | +708 | +687 | +701 | +660 | 4.07×10¹⁵ |
| 900 | 3×10¹⁸ | −0.418 | +634 | +614 | +592 | +606 | +566 | 1.22×10¹⁶ |
| 900 | 10¹⁹ | −0.324 | +530 | +510 | +489 | +503 | +462 | 4.06×10¹⁶ |
| 900 | 3×10¹⁹ | −0.238 | +436 | +416 | +394 | +409 | +368 | 1.21×10¹⁷ |
| 900 | 10²⁰ | −0.142 | +332 | +315 | +292 | +306 | +266 | 3.91×10¹⁷ |
| 900 | 3×10²⁰ | −0.049 | +237 | +226 | +201 | +215 | +175 | 1.09×10¹⁸ |
| 900 | 10²¹ | +0.071 | +133 | +136 | +112 | +120 | +86 | 2.91×10¹⁸ |

With four different tenths of the k-points left out of the fit, the mean S at 300 K and 10¹⁹ holes per cm³ is +365.9, +367.7, +371.2 and +367.4.

With electrons, BoltzTraP2's sums give the following, with S in μV/K:

| T (K) | Net doping per cm³ | Fermi level into the band (eV) | S xx | S yy | S zz | Mean S | Mean S in the second model | σ/τ (S/(m s)) |
| --- | --- | --- | --- | --- | --- | --- | --- | --- |
| 300 | 10¹⁷ | −0.120 | −623 | −590 | −610 | −607 | −523 | 4.27×10¹⁵ |
| 300 | 3×10¹⁷ | −0.091 | −529 | −495 | −516 | −513 | −429 | 1.28×10¹⁶ |
| 300 | 10¹⁸ | −0.060 | −427 | −392 | −413 | −410 | −326 | 4.23×10¹⁶ |
| 300 | 3×10¹⁸ | −0.030 | −336 | −300 | −322 | −319 | −233 | 1.24×10¹⁷ |
| 300 | 10¹⁹ | +0.005 | −243 | −203 | −229 | −225 | −135 | 3.85×10¹⁷ |
| 300 | 3×10¹⁹ | +0.042 | −176 | −127 | −158 | −155 | −54 | 9.69×10¹⁷ |
| 300 | 10²⁰ | +0.090 | −122 | −67 | −101 | −102 | +13 | 2.24×10¹⁸ |
| 300 | 3×10²⁰ | +0.145 | −73 | −55 | −59 | −62 | +25 | 4.26×10¹⁸ |
| 300 | 10²¹ | +0.229 | −13 | −16 | −33 | −19 | +50 | 6.65×10¹⁸ |
| 600 | 10¹⁷ | −0.333 | −771 | −728 | −758 | −754 | −650 | 1.81×10¹⁵ |
| 600 | 3×10¹⁷ | −0.277 | −676 | −633 | −663 | −660 | −556 | 5.43×10¹⁵ |
| 600 | 10¹⁸ | −0.214 | −573 | −530 | −559 | −556 | −452 | 1.81×10¹⁶ |
| 600 | 3×10¹⁸ | −0.157 | −479 | −436 | −465 | −462 | −358 | 5.38×10¹⁶ |
| 600 | 10¹⁹ | −0.094 | −377 | −334 | −364 | −361 | −255 | 1.75×10¹⁷ |
| 600 | 3×10¹⁹ | −0.035 | −288 | −246 | −276 | −272 | −164 | 4.94×10¹⁷ |
| 600 | 10²⁰ | +0.034 | −197 | −161 | −189 | −185 | −72 | 1.39×10¹⁸ |
| 600 | 3×10²⁰ | +0.107 | −121 | −102 | −124 | −116 | −3 | 3.06×10¹⁸ |
| 600 | 10²¹ | +0.206 | −38 | −50 | −73 | −52 | +43 | 5.62×10¹⁸ |
| 900 | 10¹⁷ | −0.585 | −835 | −812 | −841 | −831 | −731 | 9.86×10¹⁴ |
| 900 | 3×10¹⁷ | −0.500 | −740 | −718 | −747 | −736 | −636 | 2.96×10¹⁵ |
| 900 | 10¹⁸ | −0.407 | −636 | −614 | −643 | −632 | −532 | 9.85×10¹⁵ |
| 900 | 3×10¹⁸ | −0.321 | −542 | −520 | −549 | −538 | −438 | 2.95×10¹⁶ |
| 900 | 10¹⁹ | −0.227 | −438 | −417 | −446 | −435 | −334 | 9.73×10¹⁶ |
| 900 | 3×10¹⁹ | −0.141 | −345 | −325 | −353 | −342 | −241 | 2.84×10¹⁷ |
| 900 | 10²⁰ | −0.044 | −245 | −228 | −257 | −244 | −142 | 8.71×10¹⁷ |
| 900 | 3×10²⁰ | +0.052 | −158 | −151 | −177 | −162 | −58 | 2.16×10¹⁸ |
| 900 | 10²¹ | +0.175 | −63 | −80 | −105 | −81 | +15 | 4.62×10¹⁸ |

With four different tenths of the k-points left out of the fit, the mean S at 300 K and 10¹⁹ electrons per cm³ is −221.8, −224.5, −226.6 and −221.7.

### Limits

The error bar on a Seebeck coefficient from the bands alone is its largest change when a tenth of the k-points is left out of the fit. That covers the sampling alone, and not the functional or the model. Along (−0.60, 0.70, −0.39) and (0.35, 0.66, 0.66) the holes' mass is over 3, so their motion that way would be by hopping, and band transport's values along it aren't to be believed. Spin–orbit coupling is left out of F1-12, though heavy elements make up much of a band edge in the run that relaxed the cell, so that side's mass is uncertain. No power factor is given. It would need the static permittivity and the elastic constants of this cell from DFT. The bands are taken as rigid, and as they are at 0 K. Whether the crystal can be doped so far, or survives these temperatures, isn't decided here.
